# Simulated properties of Hg3Bi5Cl28, polymorph S81

The nominal charges in Hg3Bi5Cl28 are Hg +1, Bi +5 and Cl -1. A structure search gave the polymorphs and their orderings their names. “The learned potential” is the interatomic potential of that search. These logs supplement a report on the compound, whose other calculations supply the inputs that aren't derived here.

S81, an ordered state, as relaxed in r²SCAN+rVV10 with no U, in fractional coordinates:
P1; a 7.947, b 9.637, c 14.395, α 93.2, β 95.8, γ 114.2
Hg 0.728 0.216 0.367
Hg 0.747 0.697 0.390
Hg 0.219 0.202 0.373
Bi 0.227 0.474 0.734
Bi 0.181 0.592 0.231
Bi 0.726 0.973 0.715
Bi 0.726 0.474 0.731
Bi 0.228 0.971 0.715
Cl 0.465 0.707 0.403
Cl 0.833 0.224 0.634
Cl 0.814 0.023 0.310
Cl 0.782 0.984 0.988
Cl 0.025 0.599 0.630
Cl 0.490 0.166 0.062
Cl 0.486 0.809 0.165
Cl 0.885 0.756 0.812
Cl 0.914 0.909 0.584
Cl 0.625 0.377 0.453
Cl 0.992 0.162 0.064
Cl 0.494 0.453 0.862
Cl 0.074 0.134 0.815
Cl 0.189 0.600 0.052
Cl 0.047 0.717 0.401
Cl 0.333 0.224 0.634
Cl 0.318 0.036 0.295
Cl 0.567 0.131 0.816
Cl 0.519 0.602 0.631
Cl 0.830 0.389 0.215
Cl 0.313 0.394 0.216
Cl 0.381 0.754 0.816
Cl 0.419 0.911 0.587
Cl 0.120 0.367 0.453
Cl 0.750 0.630 0.054
Cl 0.977 0.443 0.857
Cl 0.281 0.980 0.994
Cl 0.932 0.778 0.158
Hg has 2 or 3 Cl at 2.30–2.81 Å; Bi has 5 Cl at 2.54–3.00 Å; Cl–Cl contacts of 2.00 Å.
By those neighbours, no two Hg share an anion; the Bi polyhedra share edges with one another and form isolated groups and chains. All the bonds between cations and anions together form isolated groups and chains.

A calculation below may use another cell or other axes, or relax the structure again.

## Charges and bonding of Hg3Bi5Cl28 in polymorph S81

It is one ordered structure, in space group P1.

Bader's analysis divides space at the surfaces across which the electron density has no gradient, so that each nucleus has a basin. The basins were found in the density of all electrons, rebuilt from the projector-augmented waves, with the weights of Yu and Trinkle in critic2. The smooth valence density was then added up in them, since a grid can't resolve the cusps at the nuclei.

The cell has 36 atoms, and these vectors in Å, which fix the axes x, y and z and all fractional coordinates: a₁ = (7.9467, 0.0066, -0.0599); a₂ = (-3.9537, 8.7882, 0.0326); a₃ = (-1.3494, -1.5365, 14.2495). The density is that of r²SCAN+rVV10 in VASP at 600 eV, on a 3×2×2 mesh of k-points, and is tabulated on a grid of 120×144×216 points. No Hubbard U is added. The spins are parallel, as in the relaxation, which need not be the lowest order.

```
       N       E                     dE             d eps       ncg     rms          rms(c)
DAV:   1     0.555527765738E+04    0.55553E+04   -0.16823E+05  7240   0.214E+03
DAV:   2     0.805955734426E+03   -0.47493E+04   -0.45730E+04  6544   0.686E+02
DAV:   3    -0.490855761393E+03   -0.12968E+04   -0.12194E+04  9880   0.374E+02
DAV:   4    -0.716374614464E+03   -0.22552E+03   -0.21771E+03 11536   0.175E+02
DAV:   5    -0.731405825947E+03   -0.15031E+02   -0.14623E+02 11912   0.595E+01
DAV:   6    -0.731920791712E+03   -0.51497E+00   -0.50982E+00 11344   0.100E+01    0.508E+01
DAV:   7    -0.629807930636E+03    0.10211E+03   -0.22716E+01  9704   0.396E+01    0.390E+01
DAV:   8    -0.627040899416E+03    0.27670E+01   -0.17080E+01 11472   0.172E+01    0.205E+01
DAV:   9    -0.628650494915E+03   -0.16096E+01   -0.61785E+00 10568   0.713E+00    0.950E+00
DAV:  10    -0.627347423461E+03    0.13031E+01   -0.23713E+00 10880   0.855E+00    0.273E+00
DAV:  11    -0.627269100402E+03    0.78323E-01   -0.11027E+00 10304   0.269E+00    0.101E+00
DAV:  12    -0.627271098834E+03   -0.19984E-02   -0.54252E-02  9928   0.976E-01    0.822E-01
DAV:  13    -0.627269278147E+03    0.18207E-02   -0.74092E-03  9968   0.321E-01    0.599E-01
DAV:  14    -0.627265735997E+03    0.35422E-02   -0.88392E-03  9464   0.611E-01    0.154E-01
DAV:  15    -0.627265618205E+03    0.11779E-03   -0.58265E-03  9552   0.205E-01    0.136E-01
DAV:  16    -0.627265144960E+03    0.47324E-03   -0.55936E-04  9776   0.994E-02    0.115E-01
DAV:  17    -0.627264295517E+03    0.84944E-03   -0.52906E-04  9048   0.142E-01    0.738E-02
DAV:  18    -0.627263838788E+03    0.45673E-03   -0.12149E-03  9000   0.149E-01    0.819E-02
DAV:  19    -0.627263795039E+03    0.43749E-04   -0.97061E-04  8048   0.777E-02    0.535E-02
DAV:  20    -0.627263780931E+03    0.14109E-04   -0.15514E-04  8160   0.352E-02    0.482E-02
DAV:  21    -0.627263762717E+03    0.18213E-04   -0.13174E-05  4248   0.213E-02    0.379E-02
DAV:  22    -0.627263728736E+03    0.33981E-04   -0.75058E-05  7016   0.413E-02    0.238E-02
DAV:  23    -0.627263728790E+03   -0.54177E-07   -0.73922E-05  7136   0.222E-02
   1 F= -.62726373E+03 E0= -.62726373E+03  d E =-.522573-126  mag=     1.0000
```

This is critic2's table, with the atoms in order of atomic number. Volumes are in bohr³, each of 0.14818 Å³. The last column has the valence electrons in each basin, and the columns cp, ncp and mult, which label the sites, aren't used. Nor are Pop and Lap, the sums of the whole density and its Laplacian, which the cusps spoil.

```
* Integrated atomic properties
# Integrable properties 1 to 4
# Id   cp   ncp   Name  Z   mult     Volume            Pop             Lap          electrons
  1    1    1      Cl   17  --   1.89216518E+02  1.85472830E+01  2.65043548E+00  7.43081128E+00
  2    2    2      Cl   17  --   1.86319049E+02  1.83934909E+01 -2.35076270E-01  7.59412138E+00
  3    3    3      Cl   17  --   1.98542414E+02  1.72785987E+01  1.17405702E+00  7.42991315E+00
  4    4    4      Cl   17  --   1.91870934E+02  1.66924648E+01 -3.72721672E-01  7.03265154E+00
  5    5    5      Cl   17  --   1.83072744E+02  1.78271965E+01  1.97226259E+00  7.59380376E+00
  6    6    6      Cl   17  --   2.16184053E+02  1.67828441E+01 -7.13088940E-01  6.98953944E+00
  7    7    7      Cl   17  --   1.99558770E+02  1.68122037E+01  2.66721145E+00  7.27596220E+00
  8    8    8      Cl   17  --   1.92112806E+02  1.74743677E+01 -1.82155463E+00  7.59280171E+00
  9    9    9      Cl   17  --   1.97636898E+02  1.82699175E+01 -1.00316399E+00  7.59139166E+00
  10   10   10     Cl   17  --   1.93374313E+02  1.77454065E+01 -6.64765672E-01  7.47262057E+00
  11   11   11     Cl   17  --   2.11314606E+02  1.74694721E+01  3.53861878E-01  6.99061874E+00
  12   12   12     Cl   17  --   2.10475302E+02  1.78797852E+01  2.90369047E+00  7.55811037E+00
  13   13   13     Cl   17  --   1.84787076E+02  1.75630591E+01 -6.44430215E-01  7.58803603E+00
  14   14   14     Cl   17  --   2.13937051E+02  1.69186805E+01 -1.86890228E+00  7.33849296E+00
  15   15   15     Cl   17  --   1.94329710E+02  1.69506341E+01  7.51285438E-01  7.43815132E+00
  16   16   16     Cl   17  --   1.86460254E+02  1.79450249E+01  5.73722266E-02  7.59945844E+00
  17   17   17     Cl   17  --   2.10723064E+02  1.78822285E+01 -1.81247224E-01  7.43793323E+00
  18   18   18     Cl   17  --   1.82003278E+02  1.83206280E+01 -3.15303163E+00  7.57683883E+00
  19   19   19     Cl   17  --   1.82105103E+02  1.74223719E+01 -1.96152015E+00  7.60097317E+00
  20   20   20     Cl   17  --   2.14210513E+02  1.72327437E+01  1.62241361E-01  7.58113295E+00
  21   21   21     Cl   17  --   2.17388429E+02  1.74093411E+01  9.08397021E-01  7.53888439E+00
  22   22   22     Cl   17  --   1.96356322E+02  1.73134978E+01 -2.89757173E-01  7.59000099E+00
  23   23   23     Cl   17  --   2.00221741E+02  1.76371113E+01  2.37296373E+00  7.55917508E+00
  24   24   24     Cl   17  --   1.93631999E+02  1.73724138E+01 -1.19537745E+00  7.45341522E+00
  25   25   25     Cl   17  --   2.10336921E+02  1.68299759E+01  3.10369363E-01  6.97530988E+00
  26   26   26     Cl   17  --   1.98563281E+02  1.76743951E+01  1.05748332E+00  7.54586329E+00
  27   27   27     Cl   17  --   1.95260276E+02  1.68519478E+01 -3.97934935E-01  7.02866481E+00
  28   28   28     Cl   17  --   1.82138359E+02  1.78472039E+01 -1.90543322E+00  7.03379749E+00
  29   29   29     Hg   80  --   1.63380623E+02  7.65142515E+01 -1.51794663E+00  1.90876121E+01
  30   30   30     Hg   80  --   1.69390621E+02  7.32954703E+01 -3.58936708E+00  1.91088579E+01
  31   31   31     Hg   80  --   1.65300448E+02  7.56803996E+01  1.22588637E-03  1.91162068E+01
  32   32   32     Bi   83  --   1.35288550E+02  7.75518763E+01  6.94035415E-01  1.52403123E+01
  33   33   33     Bi   83  --   1.42039006E+02  7.76670965E+01  2.17266406E+00  1.52692912E+01
  34   34   34     Bi   83  --   1.35596619E+02  8.17864643E+01  9.15642967E-01  1.52470291E+01
  35   35   35     Bi   83  --   1.35104098E+02  8.81484479E+01  6.59816277E-01  1.52465535E+01
  36   36   36     Bi   83  --   1.35232079E+02  7.51098486E+01 -2.69696799E-01  1.52456637E+01
------------------------------------------------------------------------------------------------
  Sum                            6.71346383E+03  1.11609814E+03  2.60274025E-11  3.41000000E+02
```

critic2 took 16.5 s, reading the grids included, with 16 threads (AMD EPYC).

The basins hold 341.000 of the cell's 341 valence electrons, and fill 994.83 of its 994.83 Å³. An atom's charge is the valence count that the calculation gives it, less the electrons N in its basin. Its radius is that of a sphere of the basin's volume.

The moments are sums of VASP's spin density in soft-edged spheres round the atoms, as large as can be without overlapping (radii Cl 0.91 Å). They miss the spin between the spheres, so they can lie below VASP's projected moments.

| Site | Atoms | Fractional position | Valence | N | Charge (e) | Volume (Å³) | Radius (Å) | Moment in a sphere (μB) |
| --- | --- | --- | --- | --- | --- | --- | --- | --- |
| Hg1 | 1 | 0.728 0.216 0.367 | 20 | 19.088 | +0.912 | 24.21 | 1.79 | 0.00 |
| Hg2 | 1 | 0.747 0.697 0.390 | 20 | 19.109 | +0.891 | 25.10 | 1.82 | 0.00 |
| Hg3 | 1 | 0.219 0.202 0.373 | 20 | 19.116 | +0.884 | 24.49 | 1.80 | 0.00 |
| Bi1 | 1 | 0.227 0.474 0.734 | 17 | 15.240 | +1.760 | 20.05 | 1.69 | 0.00 |
| Bi2 | 1 | 0.181 0.592 0.231 | 17 | 15.269 | +1.731 | 21.05 | 1.71 | 0.00 |
| Bi3 | 1 | 0.726 0.973 0.715 | 17 | 15.247 | +1.753 | 20.09 | 1.69 | 0.00 |
| Bi4 | 1 | 0.726 0.474 0.731 | 17 | 15.247 | +1.753 | 20.02 | 1.68 | 0.00 |
| Bi5 | 1 | 0.228 0.971 0.715 | 17 | 15.246 | +1.754 | 20.04 | 1.68 | 0.00 |
| Cl1 | 1 | 0.465 0.707 0.403 | 7 | 7.431 | -0.431 | 28.04 | 1.88 | 0.00 |
| Cl2 | 1 | 0.833 0.224 0.634 | 7 | 7.594 | -0.594 | 27.61 | 1.87 | 0.00 |
| Cl3 | 1 | 0.814 0.023 0.310 | 7 | 7.430 | -0.430 | 29.42 | 1.92 | +0.05 |
| Cl4 | 1 | 0.782 0.984 0.988 | 7 | 7.033 | -0.033 | 28.43 | 1.89 | 0.00 |
| Cl5 | 1 | 0.025 0.599 0.630 | 7 | 7.594 | -0.594 | 27.13 | 1.86 | 0.00 |
| Cl6 | 1 | 0.490 0.166 0.062 | 7 | 6.989 | +0.011 | 32.04 | 1.97 | 0.00 |
| Cl7 | 1 | 0.486 0.809 0.165 | 7 | 7.276 | -0.276 | 29.57 | 1.92 | +0.34 |
| Cl8 | 1 | 0.885 0.756 0.812 | 7 | 7.593 | -0.593 | 28.47 | 1.89 | 0.00 |
| Cl9 | 1 | 0.914 0.909 0.584 | 7 | 7.591 | -0.591 | 29.29 | 1.91 | 0.00 |
| Cl10 | 1 | 0.625 0.377 0.453 | 7 | 7.473 | -0.473 | 28.66 | 1.90 | 0.00 |
| Cl11 | 1 | 0.992 0.162 0.064 | 7 | 6.991 | +0.009 | 31.31 | 1.96 | 0.00 |
| Cl12 | 1 | 0.494 0.453 0.862 | 7 | 7.558 | -0.558 | 31.19 | 1.95 | 0.00 |
| Cl13 | 1 | 0.074 0.134 0.815 | 7 | 7.588 | -0.588 | 27.38 | 1.87 | 0.00 |
| Cl14 | 1 | 0.189 0.600 0.052 | 7 | 7.338 | -0.338 | 31.70 | 1.96 | +0.24 |
| Cl15 | 1 | 0.047 0.717 0.401 | 7 | 7.438 | -0.438 | 28.80 | 1.90 | 0.00 |
| Cl16 | 1 | 0.333 0.224 0.634 | 7 | 7.599 | -0.599 | 27.63 | 1.88 | 0.00 |
| Cl17 | 1 | 0.318 0.036 0.295 | 7 | 7.438 | -0.438 | 31.23 | 1.95 | 0.00 |
| Cl18 | 1 | 0.567 0.131 0.816 | 7 | 7.577 | -0.577 | 26.97 | 1.86 | 0.00 |
| Cl19 | 1 | 0.519 0.602 0.631 | 7 | 7.601 | -0.601 | 26.99 | 1.86 | 0.00 |
| Cl20 | 1 | 0.830 0.389 0.215 | 7 | 7.581 | -0.581 | 31.74 | 1.96 | 0.00 |
| Cl21 | 1 | 0.313 0.394 0.216 | 7 | 7.539 | -0.539 | 32.21 | 1.97 | 0.00 |
| Cl22 | 1 | 0.381 0.754 0.816 | 7 | 7.590 | -0.590 | 29.10 | 1.91 | 0.00 |
| Cl23 | 1 | 0.419 0.911 0.587 | 7 | 7.559 | -0.559 | 29.67 | 1.92 | 0.00 |
| Cl24 | 1 | 0.120 0.367 0.453 | 7 | 7.453 | -0.453 | 28.69 | 1.90 | 0.00 |
| Cl25 | 1 | 0.750 0.630 0.054 | 7 | 6.975 | +0.025 | 31.17 | 1.95 | 0.00 |
| Cl26 | 1 | 0.977 0.443 0.857 | 7 | 7.546 | -0.546 | 29.42 | 1.92 | +0.01 |
| Cl27 | 1 | 0.281 0.980 0.994 | 7 | 7.029 | -0.029 | 28.93 | 1.90 | 0.00 |
| Cl28 | 1 | 0.932 0.778 0.158 | 7 | 7.034 | -0.034 | 26.99 | 1.86 | 0.00 |

For an error bar the charges were found again in r²SCAN with lighter settings: 500 eV, a 2×1×1 mesh, a grid of 96×120×180 points and no rVV10.

```
* Integrated atomic properties
# Integrable properties 1 to 4
# Id   cp   ncp   Name  Z   mult     Volume            Pop             Lap          electrons
  1    1    1      Cl   17  --   1.89213313E+02  1.69181943E+01  7.50700763E+00  7.43302444E+00
  2    2    2      Cl   17  --   1.86432742E+02  2.01857176E+01  1.23463872E+00  7.59739835E+00
  3    3    3      Cl   17  --   1.98625503E+02  1.70436812E+01 -1.70938734E+00  7.43003540E+00
  4    4    4      Cl   17  --   1.91811286E+02  2.13288616E+01 -4.88506438E+00  7.03185914E+00
  5    5    5      Cl   17  --   1.83186458E+02  1.69045559E+01 -2.90077086E+00  7.59639372E+00
  6    6    6      Cl   17  --   2.16292191E+02  1.83698639E+01 -2.60341119E+00  6.98962542E+00
  7    7    7      Cl   17  --   1.99386770E+02  1.69813695E+01 -2.66052454E-01  7.27614424E+00
  8    8    8      Cl   17  --   1.92246661E+02  1.81124022E+01 -2.00484167E+00  7.59642707E+00
  9    9    9      Cl   17  --   1.97844738E+02  1.82654363E+01  1.95240403E+00  7.59361601E+00
  10   10   10     Cl   17  --   1.93338874E+02  1.70896903E+01  6.46869116E+00  7.47276316E+00
  11   11   11     Cl   17  --   2.11479946E+02  1.63468783E+01  1.38980273E+00  6.99063866E+00
  12   12   12     Cl   17  --   2.10478324E+02  1.73405901E+01 -1.48610365E+00  7.56037264E+00
  13   13   13     Cl   17  --   1.84856065E+02  1.77897508E+01 -2.16339358E+00  7.59081594E+00
  14   14   14     Cl   17  --   2.14138639E+02  1.72311693E+01  7.56883235E-01  7.33785109E+00
  15   15   15     Cl   17  --   1.94339280E+02  1.72220915E+01  8.96427167E+00  7.44076498E+00
  16   16   16     Cl   17  --   1.86580872E+02  2.11949321E+01  6.21750582E-01  7.60305169E+00
  17   17   17     Cl   17  --   2.10684827E+02  1.69326948E+01 -8.45000110E+00  7.43742986E+00
  18   18   18     Cl   17  --   1.82061039E+02  1.71691244E+01 -7.11590088E-01  7.57911573E+00
  19   19   19     Cl   17  --   1.82210840E+02  1.69184989E+01  1.26639119E-01  7.60406483E+00
  20   20   20     Cl   17  --   2.14168069E+02  1.72389516E+01 -2.51295496E-01  7.58157650E+00
  21   21   21     Cl   17  --   2.17373143E+02  1.85060354E+01  1.12159282E-01  7.53736682E+00
  22   22   22     Cl   17  --   1.96477631E+02  1.71017412E+01  8.43989605E-01  7.59366742E+00
  23   23   23     Cl   17  --   2.00366556E+02  1.71090647E+01 -1.04799571E-01  7.56080857E+00
  24   24   24     Cl   17  --   1.93614244E+02  1.67603958E+01  8.61156370E+00  7.45464279E+00
  25   25   25     Cl   17  --   2.10419605E+02  1.66085785E+01 -9.83463187E-01  6.97467033E+00
  26   26   26     Cl   17  --   1.98600389E+02  1.76420498E+01  3.67966765E+00  7.54789955E+00
  27   27   27     Cl   17  --   1.95213579E+02  1.70145783E+01  6.74292151E+00  7.02812923E+00
  28   28   28     Cl   17  --   1.82136127E+02  1.63244871E+01 -9.26581661E-02  7.03387556E+00
  29   29   29     Hg   80  --   1.63280012E+02  9.87942683E+01  9.58903571E-01  1.90868159E+01
  30   30   30     Hg   80  --   1.69330780E+02  7.43044545E+01 -1.65676485E+01  1.91056682E+01
  31   31   31     Hg   80  --   1.65059085E+02  8.68942507E+01 -1.02725173E+00  1.91130766E+01
  32   32   32     Bi   83  --   1.35002897E+02  9.69463936E+01 -5.34182076E+00  1.52332349E+01
  33   33   33     Bi   83  --   1.42043720E+02  7.42819169E+01  1.79642550E+00  1.52680842E+01
  34   34   34     Bi   83  --   1.35363522E+02  7.73986388E+01  3.76516835E-02  1.52406992E+01
  35   35   35     Bi   83  --   1.34839189E+02  7.81885396E+01 -3.56200464E-01  1.52398544E+01
  36   36   36     Bi   83  --   1.34966909E+02  7.56614714E+01  1.00382804E-01  1.52385347E+01
------------------------------------------------------------------------------------------------
  Sum                            6.71346383E+03  1.15612132E+03  1.97268035E-11  3.40999997E+02
```

critic2 took 6.5 s, reading the grids included, with 16 threads (Intel(R) Xeon(R) Processor @ 2.80GHz).

Then they were found with those settings in the hybrid HSE06.

```
       N       E                     dE             d eps       ncg     rms          rms(c)
DAV:   1    -0.121402901553E+03   -0.12140E+03   -0.43604E+00  1608   0.846E+00    0.333E+00
DAV:   2    -0.121475788522E+03   -0.72887E-01   -0.54185E-01  2512   0.320E+00    0.361E+00
DAV:   3    -0.121475579054E+03    0.20947E-03   -0.25091E-02  2264   0.603E-01    0.287E+00
DAV:   4    -0.121472949162E+03    0.26299E-02   -0.54529E-03  1656   0.266E-01    0.221E+00
DAV:   5    -0.121471990601E+03    0.95856E-03   -0.19546E-03  1080   0.191E-01    0.167E+00
DAV:   6    -0.121471645796E+03    0.34481E-03   -0.11984E-03   944   0.212E-01    0.126E+00
DAV:   7    -0.121471519024E+03    0.12677E-03   -0.10365E-03   928   0.208E-01    0.946E-01
DAV:   8    -0.121471498934E+03    0.20090E-04   -0.90187E-04   928   0.206E-01    0.713E-01
DAV:   9    -0.121471522267E+03   -0.23333E-04   -0.78027E-04   928   0.176E-01    0.538E-01
DAV:  10    -0.121471558835E+03   -0.36568E-04   -0.61668E-04   928   0.170E-01    0.405E-01
DAV:  11    -0.121471592804E+03   -0.33969E-04   -0.48056E-04   928   0.141E-01    0.305E-01
DAV:  12    -0.121471618089E+03   -0.25285E-04   -0.35236E-04   928   0.128E-01    0.229E-01
DAV:  13    -0.121471635046E+03   -0.16957E-04   -0.26312E-04   928   0.103E-01    0.172E-01
DAV:  14    -0.121471645272E+03   -0.10225E-04   -0.18915E-04   888   0.950E-02
   1 F= -.12147165E+03 E0= -.12147165E+03  d E =-.294166E-30  mag=     1.0000
```

```
* Integrated atomic properties
# Integrable properties 1 to 4
# Id   cp   ncp   Name  Z   mult     Volume            Pop             Lap          electrons
  1    1    1      Cl   17  --   1.89585126E+02  1.69305043E+01  7.57730726E+00  7.44540192E+00
  2    2    2      Cl   17  --   1.86684451E+02  2.01955766E+01  1.58905720E+00  7.60589450E+00
  3    3    3      Cl   17  --   1.99783345E+02  1.70678506E+01 -7.08422155E-01  7.45437648E+00
  4    4    4      Cl   17  --   1.91751319E+02  2.13285250E+01 -4.95498801E+00  7.03209399E+00
  5    5    5      Cl   17  --   1.83501638E+02  1.69171438E+01 -2.92789822E+00  7.60769919E+00
  6    6    6      Cl   17  --   2.16205680E+02  1.83670276E+01 -2.45023601E+00  6.98771075E+00
  7    7    7      Cl   17  --   1.98799117E+02  1.69643625E+01 -3.13658005E-01  7.26084118E+00
  8    8    8      Cl   17  --   1.92508115E+02  1.81231277E+01 -1.84511609E+00  7.60587310E+00
  9    9    9      Cl   17  --   1.98334801E+02  1.82770625E+01  1.96952044E+00  7.60431671E+00
  10   10   10     Cl   17  --   1.94026407E+02  1.71044465E+01  6.87996429E+00  7.48732156E+00
  11   11   11     Cl   17  --   2.11367400E+02  1.63433145E+01  1.32522664E+00  6.98788503E+00
  12   12   12     Cl   17  --   2.10922757E+02  1.73540690E+01 -1.46819108E+00  7.57291872E+00
  13   13   13     Cl   17  --   1.85160539E+02  1.78023364E+01 -1.94969613E+00  7.60228765E+00
  14   14   14     Cl   17  --   2.14389107E+02  1.72405021E+01  7.90877503E-01  7.34744521E+00
  15   15   15     Cl   17  --   1.94736624E+02  1.72341085E+01  8.98916979E+00  7.45283371E+00
  16   16   16     Cl   17  --   1.86856882E+02  2.12052237E+01  3.55924980E-01  7.61199802E+00
  17   17   17     Cl   17  --   2.11493259E+02  1.69486626E+01 -8.29779375E+00  7.45378258E+00
  18   18   18     Cl   17  --   1.82341597E+02  1.71810882E+01 -8.49137998E-01  7.59003593E+00
  19   19   19     Cl   17  --   1.82537798E+02  1.69312908E+01 -1.69946808E-01  7.61556870E+00
  20   20   20     Cl   17  --   2.14780451E+02  1.72523271E+01 -3.50390620E-01  7.59617978E+00
  21   21   21     Cl   17  --   2.18078375E+02  1.85174540E+01  1.70811784E-01  7.55029609E+00
  22   22   22     Cl   17  --   1.96725579E+02  1.71125100E+01  1.03071223E+00  7.60319364E+00
  23   23   23     Cl   17  --   2.00751036E+02  1.71194769E+01 -7.27487973E-02  7.57012150E+00
  24   24   24     Cl   17  --   1.94184001E+02  1.67742836E+01  8.30346722E+00  7.46803876E+00
  25   25   25     Cl   17  --   2.10291248E+02  1.66052661E+01 -9.76524096E-01  6.97263186E+00
  26   26   26     Cl   17  --   1.98987586E+02  1.76551001E+01  3.75382182E+00  7.55997588E+00
  27   27   27     Cl   17  --   1.95166446E+02  1.70141860E+01  6.95019918E+00  7.02826874E+00
  28   28   28     Cl   17  --   1.82231911E+02  1.63259987E+01  8.61378657E-02  7.03654834E+00
  29   29   29     Hg   80  --   1.61804329E+02  9.87674930E+01  3.40378069E-01  1.90613112E+01
  30   30   30     Hg   80  --   1.67865641E+02  7.42782182E+01 -1.67937099E+01  1.90806650E+01
  31   31   31     Hg   80  --   1.63626381E+02  8.68689597E+01 -1.13562618E+00  1.90887967E+01
  32   32   32     Bi   83  --   1.34150370E+02  9.69132536E+01 -5.44336226E+00  1.52002040E+01
  33   33   33     Bi   83  --   1.41156304E+02  7.42493740E+01  1.32320714E+00  1.52367152E+01
  34   34   34     Bi   83  --   1.34533215E+02  7.73658347E+01 -1.43749357E-01  1.52077870E+01
  35   35   35     Bi   83  --   1.34011726E+02  7.81560697E+01 -4.20056098E-01  1.52072278E+01
  36   36   36     Bi   83  --   1.34133264E+02  7.56288167E+01 -1.64531817E-01  1.52057509E+01
------------------------------------------------------------------------------------------------
  Sum                            6.71346383E+03  1.15612084E+03 -9.30927557E-12  3.40999997E+02
```

The error bar is the root of the sum of the squares of the two changes in each element's mean. It covers the settings and the choice between these two functionals, and not the choice of how to divide space.

| Element | First run (e) | Lighter settings (e) | HSE06 (e) | ± |
| --- | --- | --- | --- | --- |
| Hg | +0.896 | +0.898 | +0.923 | 0.025 |
| Bi | +1.750 | +1.756 | +1.788 | 0.033 |
| Cl | -0.409 | -0.410 | -0.418 | 0.009 |

Hirshfeld's rule divides space otherwise. It shares the density at each point among the atoms in proportion to their free, neutral densities, and usually gives smaller charges. Here it was applied to the smooth valence density of the first run.

```
* Integrated atomic properties
# Integrable properties 1 to 4
# Id   cp   ncp   Name  Z   mult     Volume            Pop             Lap          electrons
  1    1    1      Cl   17  --   1.69796677E+02  1.82768190E+01 -3.74027155E-01  7.16140563E+00
  2    2    2      Cl   17  --   1.59775304E+02  1.79959907E+01 -8.45638031E-01  7.19687968E+00
  3    3    3      Cl   17  --   1.76507514E+02  1.70367504E+01 -3.21346034E-01  7.18902205E+00
  4    4    4      Cl   17  --   1.91087028E+02  1.66660315E+01 -5.88826506E-02  7.00627117E+00
  5    5    5      Cl   17  --   1.57420653E+02  1.74153539E+01 -8.63986658E-01  7.18236261E+00
  6    6    6      Cl   17  --   2.15159742E+02  1.67964665E+01  2.21293233E-02  7.00315479E+00
  7    7    7      Cl   17  --   1.86041409E+02  1.66452265E+01 -3.46397360E-01  7.10910660E+00
  8    8    8      Cl   17  --   1.64900779E+02  1.70767942E+01 -8.38231973E-01  7.19549537E+00
  9    9    9      Cl   17  --   1.68667953E+02  1.78711278E+01 -8.29695944E-01  7.19292488E+00
  10   10   10     Cl   17  --   1.69516277E+02  1.74763390E+01 -3.92412416E-01  7.20458115E+00
  11   11   11     Cl   17  --   2.09586223E+02  1.74841054E+01  9.63480774E-03  7.00526920E+00
  12   12   12     Cl   17  --   1.84481279E+02  1.74900984E+01 -7.87976084E-01  7.16859677E+00
  13   13   13     Cl   17  --   1.60320416E+02  1.71512864E+01 -8.59393682E-01  7.17665780E+00
  14   14   14     Cl   17  --   1.97729621E+02  1.66883017E+01 -4.26133430E-01  7.10798527E+00
  15   15   15     Cl   17  --   1.73632870E+02  1.66930944E+01 -3.31863163E-01  7.18167315E+00
  16   16   16     Cl   17  --   1.59412134E+02  1.75450946E+01 -8.52480284E-01  7.19983025E+00
  17   17   17     Cl   17  --   1.86752136E+02  1.76451344E+01 -2.99521003E-01  7.20179860E+00
  18   18   18     Cl   17  --   1.58612087E+02  1.79080569E+01 -8.56076471E-01  7.16459670E+00
  19   19   19     Cl   17  --   1.55868087E+02  1.70090775E+01 -8.68981559E-01  7.18810077E+00
  20   20   20     Cl   17  --   1.84549773E+02  1.68992237E+01 -6.43220741E-01  7.24784031E+00
  21   21   21     Cl   17  --   1.90589610E+02  1.70688646E+01 -6.34161519E-01  7.19826089E+00
  22   22   22     Cl   17  --   1.68218566E+02  1.69176168E+01 -8.32155104E-01  7.19436899E+00
  23   23   23     Cl   17  --   1.75239711E+02  1.72493319E+01 -7.66070471E-01  7.17150716E+00
  24   24   24     Cl   17  --   1.72037963E+02  1.71174738E+01 -3.38259094E-01  7.19950020E+00
  25   25   25     Cl   17  --   2.09575245E+02  1.68419664E+01  1.22022455E-02  6.98734384E+00
  26   26   26     Cl   17  --   1.75116866E+02  1.72832567E+01 -7.74041658E-01  7.15482126E+00
  27   27   27     Cl   17  --   1.94200735E+02  1.68302898E+01 -5.53199948E-02  7.00705248E+00
  28   28   28     Cl   17  --   1.77868219E+02  1.77840444E+01 -1.70024876E-01  6.97084539E+00
  29   29   29     Hg   80  --   2.08928787E+02  7.70144088E+01  6.37911649E-01  1.95858120E+01
  30   30   30     Hg   80  --   2.11411559E+02  7.37551758E+01  5.18239752E-01  1.95666034E+01
  31   31   31     Hg   80  --   2.08799503E+02  7.61676623E+01  5.85200461E-01  1.96014845E+01
  32   32   32     Bi   83  --   2.15733082E+02  7.87572659E+01  2.51379162E+00  1.64447808E+01
  33   33   33     Bi   83  --   2.34463803E+02  7.88708336E+01  2.51687163E+00  1.64726150E+01
  34   34   34     Bi   83  --   2.13664900E+02  8.29927842E+01  2.51600176E+00  1.64524715E+01
  35   35   35     Bi   83  --   2.14048330E+02  8.93585141E+01  2.51633984E+00  1.64557505E+01
  36   36   36     Bi   83  --   2.13748989E+02  7.63182804E+01  2.51797426E+00  1.64532299E+01
------------------------------------------------------------------------------------------------
  Sum                            6.71346383E+03  1.11609814E+03  4.22992752E-10  3.41000000E+02
```

critic2 took 18.9 s, reading the grids included, with 16 threads (AMD EPYC).

| Element | Valence | Mean N | Hirshfeld charge (e) | Bader charge (e) |
| --- | --- | --- | --- | --- |
| Hg | 20 | 19.585 | +0.415 | +0.896 |
| Bi | 17 | 16.456 | +0.544 | +1.750 |
| Cl | 7 | 7.142 | -0.142 | -0.409 |

The nominal charges are oxidation states that were assumed with the composition, and not calculated, so they need not be this structure's. Against them the mean Bader charges are Hg +0.90 for +1 (90%), Bi +1.75 for +5 (35%) and Cl -0.41 for -1 (41%).

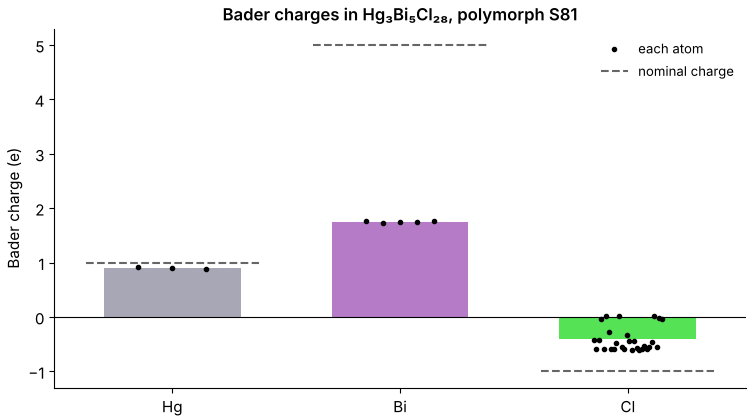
The Bader charge of each atom (dots) and each element's mean (bars), with the assumed nominal charges (dashed).

Neighbours are pairs with no third atom in the sphere that they span, and within 1.2 times either atom's nearest distance, with each distance scaled by the two covalent radii. A contact with under a fifth of the density of the densest one between the same elements is left out, as is one whose line dips twice. Along each pair's straight line the density of all electrons was interpolated, and its least value found. That lies close to the bond critical point of an unbent bond. It is low where closed shells touch, and higher where electrons are shared. Its place divides the distance into two radii.

| Pair | Distance (Å) | In the cell | Least density (e/Å³) | First radius (Å) | Second radius (Å) |
| --- | --- | --- | --- | --- | --- |
| Cl27–Cl6 | 1.998 | 1 | 1.107 | 1.00 | 1.00 |
| Cl11–Cl4 | 1.999 | 1 | 1.104 | 1.00 | 1.00 |
| Cl25–Cl28 | 2.000 | 1 | 1.105 | 1.00 | 1.00 |
| Cl14–Cl7 | 2.691 | 1 | 0.271 | 1.35 | 1.35 |
| Hg2–Cl15 | 2.296 | 1 | 0.721 | 1.15 | 1.15 |
| Hg2–Cl1 | 2.303 | 1 | 0.709 | 1.15 | 1.15 |
| Hg3–Cl17 | 2.334 | 1 | 0.667 | 1.17 | 1.17 |
| Hg3–Cl24 | 2.342 | 1 | 0.656 | 1.17 | 1.17 |
| Hg1–Cl3 | 2.371 | 1 | 0.614 | 1.19 | 1.19 |
| Hg1–Cl10 | 2.373 | 1 | 0.611 | 1.19 | 1.19 |
| Hg1–Cl20 | 2.813 | 1 | 0.241 | 1.41 | 1.41 |
| Bi2–Cl21 | 2.537 | 1 | 0.483 | 1.24 | 1.29 |
| Bi2–Cl14 | 2.578 | 1 | 0.441 | 1.26 | 1.31 |
| Bi3–Cl2 | 2.600 | 1 | 0.429 | 1.27 | 1.33 |
| Bi1–Cl22 | 2.611 | 1 | 0.420 | 1.28 | 1.33 |
| Bi4–Cl8 | 2.613 | 1 | 0.418 | 1.28 | 1.33 |
| Bi5–Cl16 | 2.615 | 1 | 0.417 | 1.28 | 1.33 |
| Bi2–Cl20 | 2.650 | 1 | 0.384 | 1.30 | 1.35 |
| Bi4–Cl26 | 2.675 | 1 | 0.368 | 1.31 | 1.36 |
| Bi5–Cl23 | 2.682 | 1 | 0.364 | 1.31 | 1.37 |
| Bi5–Cl18 | 2.701 | 1 | 0.351 | 1.32 | 1.38 |
| Bi3–Cl9 | 2.713 | 1 | 0.341 | 1.33 | 1.38 |
| Bi4–Cl12 | 2.724 | 1 | 0.336 | 1.33 | 1.39 |
| Bi1–Cl26 | 2.729 | 1 | 0.332 | 1.34 | 1.39 |
| Bi3–Cl23 | 2.735 | 1 | 0.329 | 1.34 | 1.39 |
| Bi1–Cl12 | 2.748 | 1 | 0.319 | 1.35 | 1.40 |
| Bi3–Cl13 | 2.748 | 1 | 0.320 | 1.35 | 1.40 |
| Bi1–Cl5 | 2.749 | 1 | 0.319 | 1.35 | 1.40 |
| Bi1–Cl19 | 2.768 | 1 | 0.307 | 1.36 | 1.41 |
| Bi2–Cl7 | 2.770 | 1 | 0.298 | 1.36 | 1.41 |
| Bi4–Cl19 | 2.779 | 1 | 0.302 | 1.36 | 1.42 |
| Bi5–Cl13 | 2.781 | 1 | 0.300 | 1.36 | 1.42 |
| Bi3–Cl18 | 2.786 | 1 | 0.297 | 1.37 | 1.42 |
| Bi4–Cl5 | 2.786 | 1 | 0.298 | 1.37 | 1.42 |
| Bi5–Cl9 | 2.803 | 1 | 0.285 | 1.37 | 1.43 |
| Bi2–Cl1 | 2.996 | 1 | 0.191 | 1.50 | 1.50 |

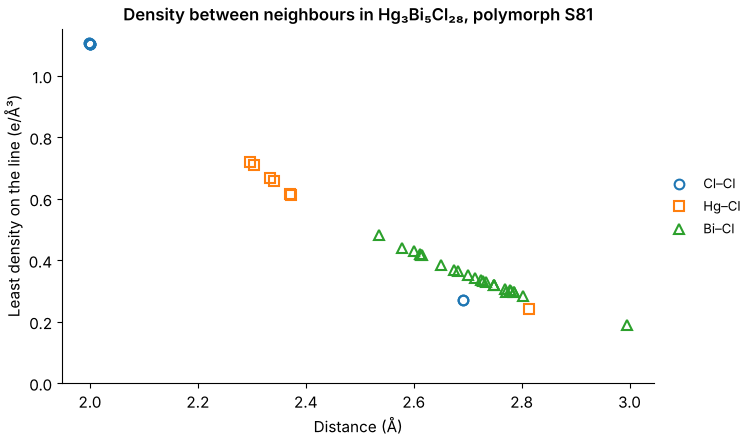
The least electron density on the straight line between each pair of neighbours, against their distance.

This is the density in e/Å³ along the densest contact of each pair of elements, against the share of the way from the first atom to the second.

| Share | Cl–Cl, 2.00 Å | Hg–Cl, 2.30 Å | Bi–Cl, 2.54 Å |
| --- | --- | --- | --- |
| 0.15 | 15.3 | 43.3 | 30.6 |
| 0.20 | 3.92 | 16.8 | 13.7 |
| 0.25 | 2 | 8.4 | 5.88 |
| 0.30 | 1.63 | 4.05 | 2.53 |
| 0.35 | 1.42 | 2.03 | 1.22 |
| 0.40 | 1.25 | 1.16 | 0.709 |
| 0.45 | 1.14 | 0.815 | 0.522 |
| 0.50 | 1.11 | 0.721 | 0.484 |
| 0.55 | 1.15 | 0.774 | 0.545 |
| 0.60 | 1.26 | 0.934 | 0.695 |
| 0.65 | 1.44 | 1.19 | 0.944 |
| 0.70 | 1.66 | 1.52 | 1.3 |
| 0.75 | 2.03 | 1.86 | 1.71 |
| 0.80 | 3.94 | 2.56 | 2.18 |
| 0.85 | 15.3 | 7.89 | 4.96 |

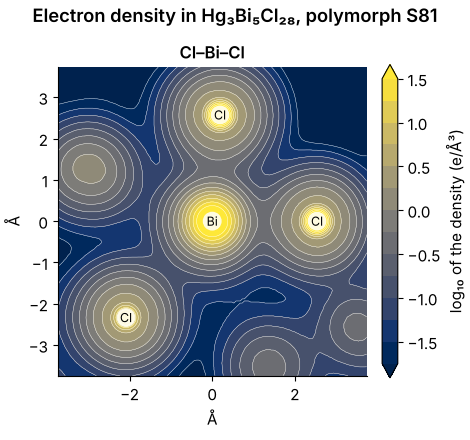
The density of all electrons in a plane through Cl–Bi–Cl, with contours a quarter of a decade apart. Atoms within 0.35 Å of a plane are labelled.

The electron localisation function, ELF, is near 1 where electrons pair, 0.5 in a uniform gas, and near 0 between closed shells. It was found from the smooth valence orbitals, as the mean of the two spins', on a grid of 48×60×90 points, so it is only qualitative near a nucleus, and means nothing inside the cores. These are its values along the same lines.

| Share | Cl–Cl | Hg–Cl | Bi–Cl |
| --- | --- | --- | --- |
| 0.25 | 0.50 | 0.55 | 0.19 |
| 0.30 | 0.62 | 0.46 | 0.30 |
| 0.35 | 0.70 | 0.35 | 0.37 |
| 0.40 | 0.74 | 0.26 | 0.34 |
| 0.45 | 0.75 | 0.24 | 0.29 |
| 0.50 | 0.76 | 0.35 | 0.39 |
| 0.55 | 0.76 | 0.56 | 0.58 |
| 0.60 | 0.75 | 0.73 | 0.74 |
| 0.65 | 0.72 | 0.80 | 0.81 |
| 0.70 | 0.64 | 0.80 | 0.83 |
| 0.75 | 0.52 | 0.74 | 0.81 |

| Pair | Mean ELF where the density is least |
| --- | --- |
| Cl–Cl | 0.64 |
| Hg–Cl | 0.30 |
| Bi–Cl | 0.29 |

Its maxima above 0.6 that lie over 0.45 Å from every nucleus mark bonding pairs, lone pairs, or the closed outer shell of an anion or a cation. One this close to a heavy atom can lie inside its core. In a void with almost no density the function is unreliable. Those over 0.5 Å beyond the nearest atom's covalent radius aren't listed. This is the highest beside each site.

| Nearest site | ELF | Fractional position | Distance (Å) | Next nearest | Its distance (Å) |
| --- | --- | --- | --- | --- | --- |
| Cl28 | 0.94 | 0.979 0.850 0.133 | 0.77 | Cl25 | 2.29 |
| Cl25 | 0.94 | 0.667 0.583 0.078 | 0.76 | Cl28 | 2.31 |
| Cl11 | 0.94 | 0.083 0.150 0.056 | 0.80 | Cl4 | 2.33 |
| Cl6 | 0.94 | 0.562 0.133 0.078 | 0.78 | Cl27 | 2.28 |
| Cl27 | 0.94 | 0.312 0.917 0.000 | 0.75 | Cl6 | 2.30 |
| Cl4 | 0.93 | 0.812 0.917 0.000 | 0.80 | Cl11 | 2.28 |
| Cl14 | 0.92 | 0.167 0.667 0.033 | 0.79 | Cl7 | 2.79 |
| Cl1 | 0.91 | 0.438 0.667 0.444 | 0.73 | Hg2 | 2.56 |
| Cl7 | 0.91 | 0.479 0.883 0.156 | 0.76 | Cl14 | 2.95 |
| Cl15 | 0.91 | 0.104 0.800 0.422 | 0.77 | Hg2 | 2.58 |
| Cl17 | 0.91 | 0.333 0.067 0.244 | 0.81 | Hg3 | 2.64 |
| Cl12 | 0.91 | 0.458 0.367 0.867 | 0.77 | Cl18 | 2.83 |
| Cl23 | 0.91 | 0.375 0.817 0.578 | 0.83 | Cl19 | 2.84 |
| Cl18 | 0.91 | 0.562 0.117 0.867 | 0.75 | Cl27 | 2.96 |
| Cl24 | 0.91 | 0.146 0.433 0.422 | 0.77 | Hg3 | 2.60 |
| Cl3 | 0.91 | 0.812 0.033 0.256 | 0.79 | Hg1 | 2.65 |
| Cl13 | 0.91 | 0.062 0.117 0.867 | 0.78 | Cl4 | 2.90 |
| Cl26 | 0.91 | 0.938 0.367 0.878 | 0.77 | Cl18 | 2.89 |
| Cl5 | 0.91 | 0.000 0.567 0.578 | 0.78 | Cl15 | 2.98 |
| Cl9 | 0.91 | 0.938 0.983 0.556 | 0.80 | Bi3 | 2.96 |
| Cl2 | 0.91 | 0.812 0.200 0.578 | 0.81 | Bi3 | 2.95 |
| Cl10 | 0.91 | 0.688 0.400 0.500 | 0.76 | Hg1 | 2.67 |
| Cl8 | 0.91 | 0.896 0.750 0.867 | 0.80 | Bi4 | 2.94 |
| Cl19 | 0.91 | 0.500 0.567 0.578 | 0.79 | Cl1 | 2.96 |
| Cl16 | 0.91 | 0.312 0.200 0.578 | 0.81 | Bi5 | 2.96 |
| Cl22 | 0.91 | 0.375 0.750 0.867 | 0.74 | Bi1 | 2.92 |
| Cl21 | 0.90 | 0.271 0.350 0.167 | 0.78 | Cl11 | 2.47 |
| Cl20 | 0.90 | 0.792 0.450 0.222 | 0.78 | Bi2 | 2.81 |
| Hg1 | 0.60 | 0.729 0.167 0.367 | 0.48 | Cl3 | 1.95 |
| Hg2 | 0.60 | 0.729 0.733 0.411 | 0.52 | Cl1 | 2.00 |

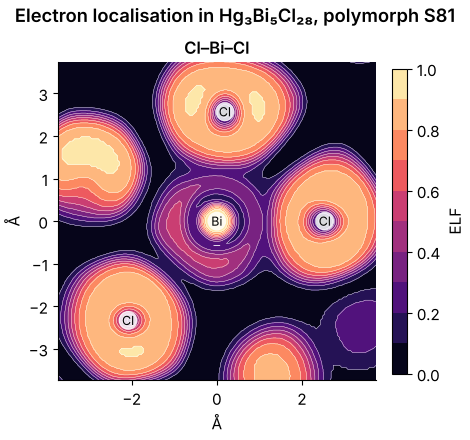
The electron localisation function of the valence electrons in a plane through Cl–Bi–Cl. Atoms within 0.35 Å of a plane are labelled, and values inside their cores mean nothing. Any specks or ragged edges where the density is low are numerical noise.

VASP averages an electron's electrostatic energy in the smooth density over a small sphere round each nucleus. Between atoms of one element, a lower energy tends to bind the core electrons more tightly. It isn't a core level, which also feels exchange and correlation, and the true shape of the atom's own shells inside its sphere. So calculated core levels can split by more or less. These are VASP's values in eV, with the atoms in order of atomic number.

```
 average (electrostatic) potential at core
       1-151.8174       2-151.7431       3-151.6259       4-152.3357       5-151.8460
       6-152.2762       7-151.5691       8-151.7279       9-151.8972      10-151.6508
      11-152.3061      12-151.8155      13-151.8074      14-151.6772      15-151.7080
      16-151.7370      17-151.4705      18-151.9097      19-151.8296      20-151.0068
      21-151.3559      22-151.7360      23-151.8133      24-151.5185      25-152.6189
      26-151.8446      27-152.3122      28-152.9638      29 -98.6017      30 -99.0535
      31 -98.6490      32 -66.0608      33 -65.4825      34 -66.0623      35 -66.0167
      36 -66.0453
```

| Site | Energy at the core (eV) | Below the element's mean (eV) | Madelung potential of the Bader charges (V) | Of the nominal charges (V) |
| --- | --- | --- | --- | --- |
| Hg1 | -98.602 | -0.17 | -7.71 | -17.64 |
| Hg2 | -99.053 | +0.29 | -7.35 | -14.74 |
| Hg3 | -98.649 | -0.12 | -7.36 | -16.98 |
| Bi1 | -66.061 | +0.13 | -10.96 | -13.74 |
| Bi2 | -65.483 | -0.45 | -12.18 | -44.10 |
| Bi3 | -66.062 | +0.13 | -10.63 | -13.73 |
| Bi4 | -66.017 | +0.08 | -10.82 | -13.74 |
| Bi5 | -66.045 | +0.11 | -10.68 | -13.72 |
| Cl1 | -151.817 | -0.04 | +3.64 | +5.82 |
| Cl2 | -151.743 | -0.11 | +7.34 | +30.68 |
| Cl3 | -151.626 | -0.23 | +3.26 | -6.09 |
| Cl4 | -152.336 | +0.48 | -1.76 | -9.34 |
| Cl5 | -151.846 | -0.01 | +6.98 | +30.25 |
| Cl6 | -152.276 | +0.42 | -2.90 | -15.04 |
| Cl7 | -151.569 | -0.29 | +0.97 | -9.40 |
| Cl8 | -151.728 | -0.13 | +6.90 | +25.39 |
| Cl9 | -151.897 | +0.04 | +6.85 | +26.37 |
| Cl10 | -151.651 | -0.20 | +4.24 | +7.73 |
| Cl11 | -152.306 | +0.45 | -2.55 | -14.21 |
| Cl12 | -151.815 | -0.04 | +5.47 | +19.29 |
| Cl13 | -151.807 | -0.05 | +6.88 | +25.09 |
| Cl14 | -151.677 | -0.18 | +1.57 | -2.97 |
| Cl15 | -151.708 | -0.15 | +3.65 | +4.98 |
| Cl16 | -151.737 | -0.12 | +7.41 | +30.75 |
| Cl17 | -151.470 | -0.38 | +3.07 | -6.42 |
| Cl18 | -151.910 | +0.06 | +6.82 | +24.97 |
| Cl19 | -151.830 | -0.02 | +7.09 | +30.32 |
| Cl20 | -151.007 | -0.85 | +4.50 | -4.41 |
| Cl21 | -151.356 | -0.50 | +4.29 | -3.30 |
| Cl22 | -151.736 | -0.12 | +6.66 | +24.99 |
| Cl23 | -151.813 | -0.04 | +6.12 | +26.46 |
| Cl24 | -151.518 | -0.34 | +3.89 | +8.51 |
| Cl25 | -152.619 | +0.76 | -2.42 | -11.90 |
| Cl26 | -151.845 | -0.01 | +5.49 | +20.71 |
| Cl27 | -152.312 | +0.46 | -1.88 | -9.45 |
| Cl28 | -152.964 | +1.11 | -0.77 | -13.46 |

The Madelung potentials are Ewald sums over point charges at the other nuclei. A higher one binds electrons more tightly, but it leaves out the atom's own charge and the shapes of its neighbours, so it need not follow small shifts. Their energy, E = ½ Σ qV, is -2.49 eV per atom with the Bader charges and -10.84 with the nominal ones.

## Thermal expansion and heat capacity of polymorph S81

The phonons here are calculated in the learned interatomic potential that was used for the structure search.

A harmonic crystal doesn't expand. A real one does because its frequencies change with strain, so that straining it can lower the phonons' free energy at the cost of some elastic energy. Two routes are taken. The first expands to first order about the static structure, which gives every direction. The second finds the least of the free energy over several volumes, which also gives the bulk modulus against temperature, but it keeps the static shape of the cell at each volume. Neither includes the change of frequency that the phonons' own amplitudes bring.

### Polymorph S81

The structure (P1, 36 atoms) was taken from DFT and relaxed again in the learned potential, since phonons need a structure at rest in the forces that are used. Its volume went from 27.634 to 28.267 Å³ per atom, a change of 2.3%, and the furthest that an atom moved within the cell was 0.388 Å. The conventional cell is then a = 8.120, b = 9.799 and c = 14.103 Å, with α = 93.3°, β = 94.1° and γ = 114.0°.

The force constants come from moving each of the 36 atoms of the primitive cell by ±0.02 Å along three axes, in a supercell of 1512 atoms whose shortest repeat is 37.5 Å. On a mesh of 10×8×6 wave vectors, which avoids Γ, the frequencies reach 16.52 THz and average 4.21 THz. As interpolated, the lowest is imaginary, at 0.10i THz, and the 0.03% of the modes that are imaginary or under 0.1 THz are left out of every sum.

The softest interpolated modes were calculated again in supercells that hold their wave vectors, which are given in the conventional cell's reciprocal axes.

| q | Atoms in the supercell | Lowest mode as interpolated (THz) | Calculated directly (THz) |
| --- | --- | --- | --- |
| (−1/17, 1/17, −1/17) | 612 | 0.10i | 0.09 |
| (1/8, 0, −1/8) | 288 | 0.11i | 0.08 |

The mesh's modes are spread as follows, per atom of the crystal. Each mode is divided among the elements by their shares of its kinetic energy.

| Frequency (THz) | All | Cl | Hg | Bi |
| --- | --- | --- | --- | --- |
| 0.00 to 0.55 | 0.0775 | 0.0326 | 0.0244 | 0.0205 |
| 0.55 to 1.10 | 0.3140 | 0.1220 | 0.0935 | 0.0985 |
| 1.10 to 1.65 | 0.3405 | 0.1733 | 0.0724 | 0.0948 |
| 1.65 to 2.20 | 0.3082 | 0.2216 | 0.0200 | 0.0666 |
| 2.20 to 2.75 | 0.2917 | 0.2462 | 0.0082 | 0.0373 |
| 2.75 to 3.30 | 0.2466 | 0.2198 | 0.0047 | 0.0221 |
| 3.30 to 3.85 | 0.1854 | 0.1747 | 0.0024 | 0.0083 |
| 3.85 to 4.40 | 0.2122 | 0.1996 | 0.0020 | 0.0105 |
| 4.40 to 4.96 | 0.2307 | 0.2187 | 0.0011 | 0.0109 |
| 4.96 to 5.51 | 0.0701 | 0.0669 | 0.0001 | 0.0032 |
| 5.51 to 6.06 | 0.0558 | 0.0521 | 0.0001 | 0.0036 |
| 6.61 to 7.16 | 0.0354 | 0.0336 | 0.0000 | 0.0018 |
| 7.16 to 7.71 | 0.1034 | 0.0958 | 0.0001 | 0.0074 |
| 7.71 to 8.26 | 0.1029 | 0.0916 | 0.0000 | 0.0113 |
| 8.26 to 8.81 | 0.0553 | 0.0492 | 0.0000 | 0.0061 |
| 8.81 to 9.36 | 0.1400 | 0.1276 | 0.0002 | 0.0122 |
| 9.36 to 9.91 | 0.0352 | 0.0339 | 0.0001 | 0.0012 |
| 9.91 to 10.46 | 0.0278 | 0.0271 | 0.0006 | 0.0001 |
| 10.46 to 11.01 | 0.0278 | 0.0215 | 0.0062 | 0.0000 |
| 11.01 to 11.56 | 0.0333 | 0.0252 | 0.0081 | 0.0000 |
| 11.56 to 12.11 | 0.0222 | 0.0168 | 0.0054 | 0.0000 |
| 15.97 to 16.52 | 0.0833 | 0.0833 | 0.0000 | 0.0000 |

#### Heat capacity and entropy

With x = hν/kT, a mode adds k·x²eˣ/(eˣ − 1)² to the heat capacity, k[x/(eˣ − 1) − ln(1 − e⁻ˣ)] to the entropy, and hν/2 + kT ln(1 − e⁻ˣ) to the free energy. These are averaged over the mesh, and given per atom. The mean square frequency is 29.87 THz², which corresponds to a Debye temperature of (h/k)·√(5⟨ν²⟩/3) = 339 K.

| T (K) | Free energy (meV) | Energy (meV) | Entropy (k) | Cv (k) | Cv (J/(g K)) |
| --- | --- | --- | --- | --- | --- |
| 0 | 26.12 | 26.12 | 0.0000 | 0.0000 | 0.0000 |
| 30 | 25.54 | 27.12 | 0.6098 | 0.9029 | 0.1024 |
| 40 | 24.88 | 28.03 | 0.9113 | 1.1987 | 0.1359 |
| 50 | 23.97 | 29.17 | 1.2058 | 1.4415 | 0.1635 |
| 75 | 20.63 | 32.78 | 1.8796 | 1.8779 | 0.2130 |
| 100 | 15.94 | 37.15 | 2.4615 | 2.1625 | 0.2452 |
| 125 | 10.08 | 42.03 | 2.9663 | 2.3575 | 0.2674 |
| 150 | 3.20 | 47.27 | 3.4090 | 2.4954 | 0.2830 |
| 200 | −13.15 | 58.43 | 4.1533 | 2.6700 | 0.3028 |
| 250 | −32.39 | 70.17 | 4.7608 | 2.7701 | 0.3142 |
| 300 | −54.03 | 82.25 | 5.2717 | 2.8318 | 0.3211 |
| 350 | −77.72 | 94.54 | 5.7114 | 2.8720 | 0.3257 |
| 400 | −103.17 | 106.98 | 6.0968 | 2.8996 | 0.3288 |
| 450 | −130.20 | 119.52 | 6.4396 | 2.9192 | 0.3311 |
| 500 | −158.62 | 132.13 | 6.7479 | 2.9336 | 0.3327 |
| 600 | −219.15 | 157.50 | 7.2846 | 2.9529 | 0.3349 |
| 700 | −283.93 | 183.00 | 7.7408 | 2.9648 | 0.3362 |
| 800 | −352.38 | 208.58 | 8.1372 | 2.9726 | 0.3371 |
| 900 | −424.05 | 234.23 | 8.4877 | 2.9781 | 0.3377 |
| 1000 | −498.56 | 259.91 | 8.8017 | 2.9820 | 0.3382 |

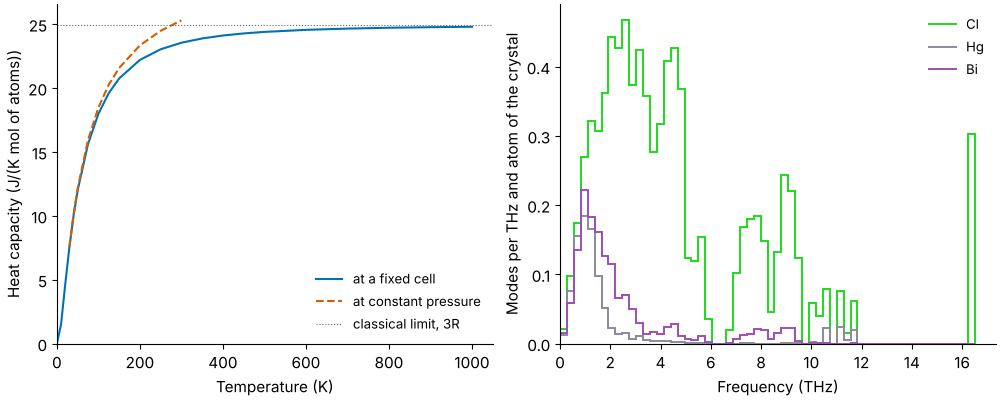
The lattice's heat capacity in S81 (left), and the density of the phonons from which it comes, divided among the elements by their shares of each mode's kinetic energy (right). The curve at constant pressure ends before the strain from warming passes 1.7% in the mean or 3% in one direction.

#### Stiffness

The cell was strained by ±0.6% in each of the six Voigt directions, with shears as engineering strains, and its atoms were relaxed each time. x, y and z are the Cartesian axes in which the conventional cell's unit vectors are a = (1.000, 0.003, 0.009), b = (−0.410, 0.912, 0.003), c = (−0.081, −0.104, 0.991). Stresses are in GPa, and positive in tension.

| Strain | xx | yy | zz | yz | xz | xy | Energy (meV/atom) | Largest shift (Å) |
| --- | --- | --- | --- | --- | --- | --- | --- | --- |
| +xx | 0.099 | 0.027 | 0.054 | 0.004 | −0.017 | −0.006 | 0.053 | 0.048 |
| −xx | −0.109 | −0.030 | −0.056 | −0.004 | 0.015 | 0.008 | 0.057 | 0.046 |
| +yy | 0.028 | 0.099 | 0.040 | −0.003 | −0.001 | 0.005 | 0.054 | 0.022 |
| −yy | −0.030 | −0.107 | −0.042 | 0.005 | 0.001 | −0.003 | 0.057 | 0.023 |
| +zz | 0.053 | 0.040 | 0.079 | 0.010 | 0.010 | 0.000 | 0.042 | 0.024 |
| −zz | −0.057 | −0.042 | −0.084 | −0.010 | −0.011 | 0.000 | 0.044 | 0.024 |
| +yz | 0.003 | −0.004 | 0.010 | 0.023 | 0.001 | −0.004 | 0.012 | 0.023 |
| −yz | −0.004 | 0.002 | −0.011 | −0.022 | −0.002 | 0.005 | 0.012 | 0.024 |
| +xz | −0.016 | −0.001 | 0.010 | 0.001 | 0.016 | 0.003 | 0.009 | 0.032 |
| −xz | 0.015 | 0.001 | −0.011 | −0.001 | −0.017 | −0.002 | 0.009 | 0.033 |
| +xy | −0.009 | 0.002 | −0.001 | −0.004 | 0.002 | 0.043 | 0.023 | 0.021 |
| −xy | 0.006 | −0.006 | 0.001 | 0.004 | −0.003 | −0.042 | 0.022 | 0.020 |

Each column of the stiffness is the difference between two such stresses over 0.012. So C₁₁ = (0.099 − (−0.109))/0.012 = 17.3 GPa. Making the matrix symmetric and giving it the relaxed structure's symmetry changes no entry by more than 0.1 GPa.

| C (GPa) | xx | yy | zz | yz | xz | xy |
| --- | --- | --- | --- | --- | --- | --- |
| xx | 17.3 | 4.8 | 9.1 | 0.6 | −2.6 | −1.2 |
| yy | 4.8 | 17.2 | 6.8 | −0.6 | −0.2 | 0.7 |
| zz | 9.1 | 6.8 | 13.6 | 1.7 | 1.8 | −0.1 |
| yz | 0.6 | −0.6 | 1.7 | 3.8 | 0.2 | −0.6 |
| xz | −2.6 | −0.2 | 1.8 | 0.2 | 2.7 | 0.4 |
| xy | −1.2 | 0.7 | −0.1 | −0.6 | 0.4 | 7.0 |

Its least eigenvalue is 0.8 GPa, so it resists every strain. Its inverse is the compliance S, and one over the sum of S's upper left nine entries is the static bulk modulus under even pressure, 9.8 GPa.

#### Grüneisen parameters

The force constants were calculated again in each of the twelve strained cells. A mode with eigenvector e and angular frequency ω then has γᵢ = −⟨e|∂D/∂εᵢ|e⟩/(2ω²) = −∂ln ω/∂εᵢ, where D is the dynamical matrix, and its volume parameter is the mean of γ along x, y and z. The optical modes at Γ are these. Modes within 0.005 THz share their mean. No separate long-range electric term is added to the phonons, so the splitting of longitudinal from transverse optical modes is missing at Γ and rough near it.

| Mode | THz | Mostly | γ xx | γ yy | γ zz | γ volume |
| --- | --- | --- | --- | --- | --- | --- |
| 4 | 0.49 | Cl 44% | 2.30 | 2.05 | 1.23 | 1.86 |
| 5 | 0.53 | Bi 43% | 2.69 | 2.01 | 2.92 | 2.54 |
| 6 | 0.58 | Hg 39% | 3.44 | 3.19 | 2.55 | 3.06 |
| 7 | 0.62 | Hg 49% | 2.15 | 3.01 | 0.30 | 1.82 |
| 8 | 0.79 | Hg 51% | 1.77 | 4.02 | 3.75 | 3.18 |
| 9 | 0.80 | Bi 68% | −6.31 | −0.86 | −0.08 | −2.42 |
| 10 | 0.84 | Bi 40% | 0.71 | 3.60 | 0.75 | 1.69 |
| 11 | 0.91 | Hg 41% | −0.50 | 2.24 | 1.81 | 1.19 |
| 12 | 0.95 | Hg 45% | −0.48 | 2.36 | 1.12 | 1.00 |
| 13 | 0.98 | Cl 64% | −4.41 | 1.61 | 4.76 | 0.65 |
| 14 | 1.03 | Cl 52% | −0.20 | 2.94 | 2.90 | 1.88 |
| 15 | 1.05 | Cl 36% | −0.68 | 1.28 | 2.37 | 0.99 |
| 16 | 1.08 | Cl 49% | −0.56 | 1.30 | 3.24 | 1.33 |
| 17 | 1.11 | Hg 41% | 0.26 | 0.91 | 1.23 | 0.80 |
| 18 | 1.17 | Cl 66% | −2.48 | 2.36 | 5.01 | 1.63 |
| 19 | 1.21 | Cl 64% | 0.59 | 2.04 | 3.49 | 2.04 |
| 20 | 1.27 | Hg 48% | 0.66 | 1.81 | 2.34 | 1.60 |
| 21 | 1.29 | Cl 64% | 0.62 | 2.98 | 3.42 | 2.34 |
| 22 | 1.39 | Cl 45% | 0.56 | 1.29 | 1.64 | 1.16 |
| 23 | 1.43 | Cl 64% | 0.77 | 1.74 | 2.36 | 1.62 |
| 24 | 1.52 | Cl 66% | −0.04 | 1.15 | 2.78 | 1.30 |
| 25 | 1.53 | Bi 62% | 1.38 | 0.36 | 1.24 | 1.00 |
| 26 | 1.60 | Cl 47% | 0.53 | 3.14 | 2.23 | 1.97 |
| 27 | 1.66 | Cl 63% | 1.66 | 2.33 | 1.94 | 1.98 |
| 28 | 1.73 | Cl 64% | 1.58 | 1.80 | 1.55 | 1.65 |
| 29 | 1.75 | Cl 52% | 3.90 | 1.46 | 1.00 | 2.12 |
| 30 | 1.76 | Cl 76% | 1.20 | 1.39 | 2.86 | 1.82 |
| 31 | 1.83 | Cl 90% | 1.96 | 2.92 | 3.18 | 2.69 |
| 32 | 1.92 | Cl 79% | 1.21 | 1.49 | 1.03 | 1.25 |
| 33 | 1.95 | Cl 89% | 0.75 | 1.64 | 3.06 | 1.82 |
| 34 | 1.96 | Cl 84% | 1.33 | 1.90 | 1.82 | 1.68 |
| 35 | 2.05 | Cl 79% | −1.01 | 1.89 | 1.45 | 0.78 |
| 36 | 2.06 | Cl 89% | 1.55 | 1.85 | 1.25 | 1.55 |
| 37 | 2.13 | Cl 82% | 2.11 | 2.85 | 2.18 | 2.38 |
| 38 | 2.17 | Cl 59% | 1.57 | 2.40 | 0.59 | 1.52 |
| 39 | 2.19 | Cl 82% | 1.35 | 1.87 | 1.73 | 1.65 |
| 40 | 2.22 | Cl 82% | 0.58 | 1.71 | 1.38 | 1.23 |
| 41 | 2.28 | Cl 81% | 0.74 | 2.84 | 1.76 | 1.78 |
| 42 | 2.37 | Cl 83% | 1.77 | 2.22 | 1.67 | 1.89 |
| 43 | 2.43 | Cl 87% | 0.99 | 1.09 | 1.65 | 1.25 |
| 44 | 2.45 | Cl 92% | 1.80 | 2.64 | 2.86 | 2.43 |
| 45 | 2.49 | Cl 95% | 2.03 | 1.46 | 3.06 | 2.18 |
| 46 | 2.55 | Cl 91% | 2.22 | 1.78 | 2.09 | 2.03 |
| 47 | 2.58 | Cl 87% | 1.38 | 0.97 | 1.09 | 1.15 |
| 48 | 2.61 | Cl 90% | 2.03 | 1.38 | 1.46 | 1.62 |
| 49 | 2.71 | Bi 58% | 1.80 | 1.23 | 0.53 | 1.19 |
| 50 | 2.82 | Cl 79% | 0.30 | 1.27 | 1.58 | 1.05 |
| 51 | 2.84 | Cl 70% | 2.09 | 1.66 | 2.22 | 1.99 |
| 52 | 2.94 | Cl 85% | −0.63 | 0.62 | 0.61 | 0.20 |
| 53 | 2.97 | Cl 89% | −0.49 | 0.54 | 1.03 | 0.36 |
| 54 | 3.04 | Cl 91% | 0.01 | 2.04 | 0.94 | 1.00 |
| 55 | 3.06 | Cl 95% | 0.92 | 1.18 | 1.79 | 1.29 |
| 56 | 3.11 | Cl 93% | −0.04 | 1.61 | 1.44 | 1.00 |
| 57 | 3.31 | Cl 92% | 1.43 | 1.62 | 0.83 | 1.29 |
| 58 | 3.35 | Cl 96% | 2.17 | 2.39 | 1.09 | 1.88 |
| 59 | 3.36 | Cl 98% | 1.39 | 1.67 | 0.74 | 1.26 |
| 60 | 3.46 | Cl 97% | 2.17 | 2.13 | 0.93 | 1.74 |
| 61 | 3.54 | Cl 94% | 1.33 | 2.50 | 1.77 | 1.87 |
| 62 | 3.58 | Cl 95% | 1.92 | 1.84 | 1.79 | 1.85 |
| 63 | 3.65 | Cl 97% | 1.46 | 1.80 | 1.61 | 1.62 |
| 64 | 3.71 | Cl 92% | 1.11 | 1.55 | 0.99 | 1.22 |
| 65 | 3.86 | Cl 96% | 1.08 | 1.40 | 1.11 | 1.19 |
| 66 | 3.89 | Cl 97% | 0.81 | 1.92 | 0.52 | 1.08 |
| 67 | 4.05 | Cl 95% | 1.14 | 1.89 | 0.65 | 1.23 |
| 68 | 4.11 | Cl 97% | 0.95 | 1.46 | 0.80 | 1.07 |
| 69 | 4.24 | Cl 95% | 1.64 | 1.52 | 0.79 | 1.31 |
| 70 | 4.30 | Cl 95% | 0.92 | 1.63 | 0.74 | 1.10 |
| 71 | 4.38 | Cl 96% | 1.35 | 1.54 | 0.91 | 1.27 |
| 72 | 4.41 | Cl 93% | 1.14 | 1.27 | 0.88 | 1.10 |
| 73 | 4.43 | Cl 93% | 1.18 | 1.49 | 0.73 | 1.14 |
| 74 | 4.49 | Cl 90% | 1.27 | 1.47 | 0.43 | 1.06 |
| 75 | 4.54 | Cl 92% | 1.73 | 1.04 | 0.68 | 1.15 |
| 76 | 4.58 | Cl 97% | 1.47 | 1.38 | 0.74 | 1.20 |
| 77 | 4.67 | Cl 99% | 2.21 | 0.79 | 1.06 | 1.35 |
| 78 | 4.77 | Cl 97% | 0.79 | 1.21 | 0.79 | 0.93 |
| 79 | 4.83 | Cl 94% | 0.96 | 1.11 | 0.65 | 0.91 |
| 80 | 4.87 | Cl 99% | 1.30 | 1.17 | 0.79 | 1.09 |
| 81 | 5.16 | Cl 95% | 3.03 | 0.90 | 1.13 | 1.69 |
| 82 | 5.40 | Cl 99% | 2.22 | 0.96 | 0.92 | 1.37 |
| 83 | 5.70 | Cl 92% | 2.89 | 0.28 | 0.71 | 1.30 |
| 84 | 5.86 | Cl 94% | −0.02 | −0.40 | 0.73 | 0.10 |
| 85 | 6.85 | Cl 97% | −0.53 | −0.22 | −0.10 | −0.28 |
| 86 | 7.01 | Cl 95% | −0.95 | 0.00 | 0.04 | −0.30 |
| 87 | 7.25 | Cl 96% | −0.73 | −0.19 | 0.12 | −0.26 |
| 88 | 7.37 | Cl 91% | −0.95 | −0.42 | −0.51 | −0.63 |
| 89 | 7.59 | Cl 97% | −0.69 | 0.05 | 0.14 | −0.16 |
| 90 | 7.81 | Cl 88% | −1.06 | −0.38 | −0.25 | −0.56 |
| 91 | 7.89 | Cl 91% | −1.25 | −0.29 | 0.11 | −0.48 |
| 92 | 8.12 | Cl 89% | −1.12 | −0.15 | −0.10 | −0.46 |
| 93 | 8.33 | Cl 89% | −0.95 | −0.13 | −0.13 | −0.41 |
| 94 | 8.34 | Cl 86% | −0.93 | −0.34 | −0.09 | −0.45 |
| 95 | 8.71 | Cl 89% | −0.17 | 0.02 | 0.13 | −0.01 |
| 96 | 8.96 | Cl 91% | −0.72 | −0.33 | −0.09 | −0.38 |
| 97 | 8.97 | Cl 90% | −0.80 | −0.19 | −0.11 | −0.37 |
| 98 | 9.04 | Cl 94% | −0.57 | −0.21 | 0.00 | −0.26 |
| 99 | 9.23 | Cl 93% | −0.25 | −0.02 | 0.05 | −0.07 |
| 100 | 9.40 | Cl 88% | −0.33 | −0.13 | −0.12 | −0.20 |
| 101 | 9.59 | Cl 99% | −0.28 | −0.20 | −0.04 | −0.17 |
| 102 | 10.27 | Cl 99% | 0.21 | −0.12 | 0.04 | 0.04 |
| 103 | 10.52 | Cl 76% | −0.64 | −0.36 | −0.05 | −0.35 |
| 104 | 11.13 | Cl 76% | −0.29 | −0.28 | 0.02 | −0.18 |
| 105 | 11.53 | Cl 75% | −0.05 | −0.20 | −0.02 | −0.09 |
| 106 | 16.46 | Cl 100% | −0.09 | −0.02 | −0.06 | −0.06 |
| 107 | 16.51 | Cl 100% | 0.09 | 0.02 | −0.06 | 0.01 |
| 108 | 16.51 | Cl 100% | 0.09 | 0.02 | −0.06 | 0.01 |

Over the whole mesh, with the branches numbered by frequency at each wave vector:

| Branch | Range (THz) | Mean γ | Its standard deviation | Heat capacity at 300 K (k) | Mostly |
| --- | --- | --- | --- | --- | --- |
| 1 | 0.10i to 0.44 | 4.84 | 4.08 | 0.966 | Cl 48% |
| 2 | 0.10 to 0.57 | 3.54 | 1.06 | 0.995 | Hg 39% |
| 3 | 0.15 to 0.63 | 3.13 | 1.02 | 0.999 | Cl 39% |
| 4 | 0.41 to 0.69 | 2.42 | 0.89 | 0.999 | Cl 39% |
| 5 | 0.48 to 0.77 | 2.27 | 0.57 | 0.999 | Cl 39% |
| 6 | 0.57 to 0.81 | 2.13 | 0.50 | 0.999 | Cl 37% |
| 7 | 0.64 to 0.85 | 1.86 | 0.52 | 0.999 | Cl 36% |
| 8 | 0.72 to 0.90 | 1.99 | 0.56 | 0.999 | Cl 38% |
| 9 | 0.81 to 0.94 | 1.79 | 0.83 | 0.998 | Cl 39% |
| 10 | 0.84 to 0.98 | 1.72 | 0.60 | 0.998 | Cl 39% |
| 11 | 0.88 to 1.03 | 1.84 | 0.47 | 0.998 | Cl 40% |
| 12 | 0.92 to 1.06 | 1.74 | 0.39 | 0.998 | Cl 41% |
| 13 | 0.97 to 1.10 | 1.55 | 0.42 | 0.998 | Cl 41% |
| 14 | 1.00 to 1.15 | 1.55 | 0.41 | 0.998 | Cl 43% |
| 15 | 1.03 to 1.19 | 1.35 | 0.52 | 0.997 | Cl 40% |
| 16 | 1.07 to 1.24 | 1.41 | 0.49 | 0.997 | Cl 41% |
| 17 | 1.10 to 1.28 | 1.39 | 0.49 | 0.997 | Cl 41% |
| 18 | 1.14 to 1.30 | 1.51 | 0.32 | 0.997 | Cl 50% |
| 19 | 1.20 to 1.33 | 1.56 | 0.38 | 0.997 | Cl 56% |
| 20 | 1.24 to 1.37 | 1.70 | 0.30 | 0.996 | Cl 56% |
| 21 | 1.28 to 1.41 | 1.80 | 0.21 | 0.996 | Cl 49% |
| 22 | 1.36 to 1.45 | 1.74 | 0.29 | 0.996 | Cl 47% |
| 23 | 1.42 to 1.49 | 1.94 | 0.32 | 0.995 | Cl 56% |
| 24 | 1.47 to 1.56 | 1.87 | 0.31 | 0.995 | Cl 54% |
| 25 | 1.50 to 1.60 | 1.80 | 0.33 | 0.995 | Cl 54% |
| 26 | 1.55 to 1.66 | 2.13 | 0.28 | 0.994 | Cl 59% |
| 27 | 1.60 to 1.69 | 2.24 | 0.27 | 0.994 | Cl 64% |
| 28 | 1.65 to 1.76 | 2.14 | 0.26 | 0.994 | Cl 57% |
| 29 | 1.68 to 1.81 | 1.99 | 0.26 | 0.994 | Cl 64% |
| 30 | 1.76 to 1.86 | 1.98 | 0.21 | 0.993 | Cl 72% |
| 31 | 1.82 to 1.93 | 2.09 | 0.24 | 0.993 | Cl 72% |
| 32 | 1.86 to 1.96 | 2.03 | 0.26 | 0.992 | Cl 73% |
| 33 | 1.91 to 2.02 | 1.85 | 0.23 | 0.992 | Cl 72% |
| 34 | 1.97 to 2.08 | 1.74 | 0.19 | 0.991 | Cl 76% |
| 35 | 2.03 to 2.13 | 1.82 | 0.22 | 0.991 | Cl 78% |
| 36 | 2.07 to 2.19 | 1.93 | 0.21 | 0.990 | Cl 80% |
| 37 | 2.10 to 2.21 | 1.75 | 0.21 | 0.990 | Cl 74% |
| 38 | 2.14 to 2.27 | 1.71 | 0.19 | 0.990 | Cl 81% |
| 39 | 2.18 to 2.31 | 1.63 | 0.24 | 0.989 | Cl 83% |
| 40 | 2.24 to 2.38 | 1.59 | 0.31 | 0.989 | Cl 83% |
| 41 | 2.31 to 2.43 | 1.62 | 0.24 | 0.988 | Cl 86% |
| 42 | 2.36 to 2.47 | 1.66 | 0.19 | 0.987 | Cl 86% |
| 43 | 2.40 to 2.52 | 1.67 | 0.21 | 0.987 | Cl 86% |
| 44 | 2.45 to 2.56 | 1.75 | 0.22 | 0.987 | Cl 87% |
| 45 | 2.49 to 2.62 | 1.73 | 0.24 | 0.986 | Cl 86% |
| 46 | 2.55 to 2.69 | 1.83 | 0.29 | 0.985 | Cl 85% |
| 47 | 2.58 to 2.73 | 1.92 | 0.36 | 0.985 | Cl 86% |
| 48 | 2.61 to 2.79 | 1.58 | 0.25 | 0.984 | Cl 83% |
| 49 | 2.70 to 2.88 | 1.74 | 0.33 | 0.984 | Cl 83% |
| 50 | 2.76 to 2.96 | 1.64 | 0.26 | 0.983 | Cl 85% |
| 51 | 2.84 to 2.99 | 1.57 | 0.35 | 0.982 | Cl 85% |
| 52 | 2.91 to 3.06 | 1.10 | 0.60 | 0.981 | Cl 89% |
| 53 | 2.95 to 3.09 | 1.14 | 0.39 | 0.981 | Cl 91% |
| 54 | 3.02 to 3.14 | 1.14 | 0.18 | 0.980 | Cl 90% |
| 55 | 3.07 to 3.17 | 1.05 | 0.24 | 0.979 | Cl 91% |
| 56 | 3.11 to 3.28 | 1.31 | 0.17 | 0.979 | Cl 92% |
| 57 | 3.26 to 3.33 | 1.32 | 0.24 | 0.977 | Cl 94% |
| 58 | 3.32 to 3.39 | 1.66 | 0.13 | 0.976 | Cl 97% |
| 59 | 3.36 to 3.57 | 1.38 | 0.21 | 0.975 | Cl 94% |
| 60 | 3.40 to 3.61 | 1.49 | 0.13 | 0.974 | Cl 94% |
| 61 | 3.49 to 3.70 | 1.48 | 0.25 | 0.973 | Cl 94% |
| 62 | 3.54 to 3.74 | 1.50 | 0.25 | 0.972 | Cl 95% |
| 63 | 3.59 to 3.83 | 1.60 | 0.22 | 0.971 | Cl 93% |
| 64 | 3.69 to 3.98 | 1.29 | 0.11 | 0.969 | Cl 93% |
| 65 | 3.85 to 4.06 | 1.18 | 0.11 | 0.967 | Cl 95% |
| 66 | 3.91 to 4.13 | 1.06 | 0.09 | 0.966 | Cl 94% |
| 67 | 4.04 to 4.18 | 1.12 | 0.09 | 0.965 | Cl 95% |
| 68 | 4.09 to 4.23 | 1.18 | 0.09 | 0.964 | Cl 93% |
| 69 | 4.19 to 4.28 | 1.19 | 0.07 | 0.963 | Cl 94% |
| 70 | 4.23 to 4.37 | 1.19 | 0.10 | 0.962 | Cl 94% |
| 71 | 4.29 to 4.41 | 1.22 | 0.14 | 0.961 | Cl 93% |
| 72 | 4.37 to 4.45 | 1.13 | 0.13 | 0.959 | Cl 92% |
| 73 | 4.43 to 4.51 | 1.11 | 0.11 | 0.958 | Cl 92% |
| 74 | 4.47 to 4.55 | 1.11 | 0.11 | 0.958 | Cl 92% |
| 75 | 4.53 to 4.64 | 1.24 | 0.10 | 0.956 | Cl 95% |
| 76 | 4.59 to 4.72 | 1.26 | 0.10 | 0.955 | Cl 96% |
| 77 | 4.67 to 4.78 | 1.11 | 0.12 | 0.954 | Cl 97% |
| 78 | 4.74 to 4.82 | 1.06 | 0.10 | 0.953 | Cl 97% |
| 79 | 4.80 to 4.90 | 1.03 | 0.07 | 0.951 | Cl 96% |
| 80 | 4.85 to 5.10 | 1.18 | 0.10 | 0.949 | Cl 96% |
| 81 | 5.08 to 5.35 | 1.40 | 0.17 | 0.944 | Cl 95% |
| 82 | 5.34 to 5.51 | 1.28 | 0.06 | 0.940 | Cl 96% |
| 83 | 5.55 to 5.74 | 1.16 | 0.10 | 0.934 | Cl 92% |
| 84 | 5.72 to 5.85 | 0.14 | 0.09 | 0.932 | Cl 94% |
| 85 | 6.85 to 7.21 | −0.43 | 0.10 | 0.901 | Cl 94% |
| 86 | 7.01 to 7.36 | −0.38 | 0.10 | 0.897 | Cl 94% |
| 87 | 7.25 to 7.47 | −0.43 | 0.11 | 0.892 | Cl 94% |
| 88 | 7.38 to 7.60 | −0.57 | 0.04 | 0.889 | Cl 91% |
| 89 | 7.50 to 7.71 | −0.40 | 0.11 | 0.886 | Cl 94% |
| 90 | 7.73 to 7.83 | −0.50 | 0.04 | 0.880 | Cl 90% |
| 91 | 7.81 to 8.07 | −0.45 | 0.05 | 0.876 | Cl 89% |
| 92 | 7.89 to 8.20 | −0.43 | 0.03 | 0.872 | Cl 88% |
| 93 | 8.08 to 8.42 | −0.40 | 0.04 | 0.867 | Cl 88% |
| 94 | 8.35 to 8.75 | −0.30 | 0.16 | 0.856 | Cl 89% |
| 95 | 8.71 to 8.91 | −0.11 | 0.13 | 0.850 | Cl 89% |
| 96 | 8.84 to 9.03 | −0.35 | 0.08 | 0.846 | Cl 90% |
| 97 | 8.97 to 9.08 | −0.26 | 0.07 | 0.843 | Cl 93% |
| 98 | 9.03 to 9.14 | −0.22 | 0.07 | 0.841 | Cl 91% |
| 99 | 9.11 to 9.24 | −0.19 | 0.06 | 0.838 | Cl 92% |
| 100 | 9.20 to 9.43 | −0.25 | 0.03 | 0.834 | Cl 89% |
| 101 | 9.58 to 9.61 | −0.17 | 0.00 | 0.825 | Cl 99% |
| 102 | 10.08 to 10.27 | −0.05 | 0.04 | 0.806 | Cl 97% |
| 103 | 10.52 to 10.69 | −0.30 | 0.03 | 0.791 | Cl 78% |
| 104 | 11.13 to 11.16 | −0.19 | 0.00 | 0.772 | Cl 76% |
| 105 | 11.53 to 11.74 | −0.05 | 0.03 | 0.755 | Cl 75% |
| 106 | 16.46 to 16.46 | −0.05 | 0.00 | 0.578 | Cl 100% |
| 107 | 16.51 to 16.51 | 0.00 | 0.00 | 0.577 | Cl 100% |
| 108 | 16.51 to 16.52 | 0.03 | 0.00 | 0.576 | Cl 100% |

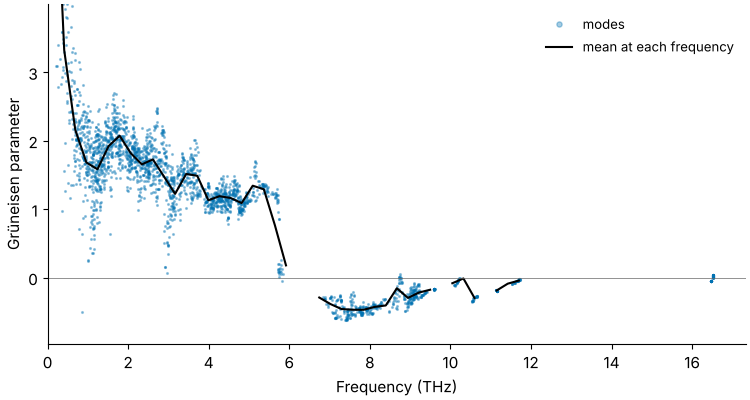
The volume Grüneisen parameters of 2,500 modes of S81 picked at random from the mesh, of which 19 lie outside the plot. A positive one softens as the crystal swells. Modes with a negative one hold 18.1% of the heat capacity at 300 K.

#### Expansion to first order

Warming at a fixed cell builds up a thermal pressure, positive in compression, whose slope with temperature is Σ c·γᵢ/V over the modes, where c is a mode's heat capacity. Letting the cell yield turns that into α = S·Σ c·γ/V. At 300 K, Cv = 2.8318 k per atom and V = 28.267 Å³ per atom, so Cv/V = 1.3831 MPa/K.

| Direction | γ, weighted by heat capacity | Thermal pressure's slope (MPa/K) | α (10⁻⁶/K) |
| --- | --- | --- | --- |
| xx | 1.069 | 1.478 | 10.14 |
| yy | 1.453 | 2.010 | 78.80 |
| zz | 1.304 | 1.804 | 90.77 |
| yz | 0.063 | 0.087 | −12.50 |
| xz | 0.027 | 0.038 | −24.06 |
| xy | −0.162 | −0.223 | −36.18 |

The first three add up to a volume coefficient of 179.7×10⁻⁶/K, and the shears are engineering strains. The tensor's principal values are 3.7, 82.3, 93.7×10⁻⁶/K. Zero-point motion alone swells the static cell by 0.86% in volume. The heat capacity at constant pressure adds T·V·α·C·α, which is 0.2108 k per atom at 300 K.

| T (K) | γ = αBV/Cv | α along a (10⁻⁶/K) | along b | along c | α volume | Volume over the static one (%) | Cp (J/(K mol of atoms)) |
| --- | --- | --- | --- | --- | --- | --- | --- |
| 30 | 1.949 | −9.86 | 39.28 | 61.74 | 87.67 | 0.982 | 7.552 |
| 40 | 1.857 | −6.72 | 49.11 | 72.34 | 110.89 | 1.082 | 10.060 |
| 50 | 1.786 | −0.03 | 57.70 | 74.41 | 128.23 | 1.202 | 12.138 |
| 75 | 1.643 | 12.44 | 71.10 | 73.87 | 153.71 | 1.558 | 15.934 |
| 100 | 1.536 | 16.33 | 76.81 | 75.97 | 165.45 | 1.959 | 18.472 |
| 125 | 1.459 | 16.36 | 79.16 | 79.46 | 171.30 | 2.381 | 20.261 |
| 150 | 1.404 | 15.24 | 80.14 | 82.83 | 174.50 | 2.813 | 21.570 |
| 200 | 1.335 | 12.78 | 80.73 | 87.89 | 177.61 | 3.695 | 23.337 |
| 250 | 1.297 | 10.99 | 80.81 | 91.04 | 178.99 | 4.587 | 24.478 |
| 300 | 1.274 | 9.80 | 80.78 | 93.02 | 179.71 | 5.484 | 25.297 |

Under 30 K the mesh is too coarse for the few modes that count. By 350 K the strain from warming has passed 1.7% in the mean or 3% in one direction, and a theory of first order gives no value.

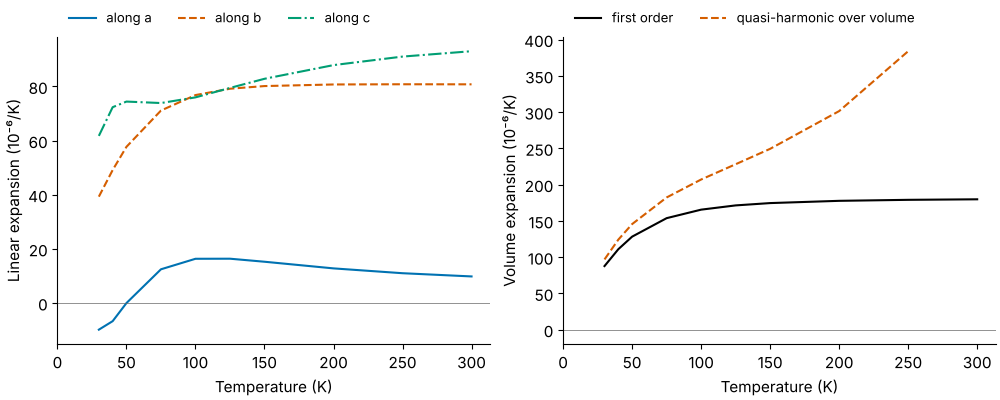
The coefficients of thermal expansion of S81, along the conventional cell's axes to first order (left) and of its volume (right). The first-order curves end before the strain from warming passes 1.7% in the mean or 3% in one direction. The quasi-harmonic curve ends where its least free energy leaves the volumes in the fit, or at 1,000 K.

#### The quasi-harmonic approximation over volume

At each of these volumes the cell's shape and the atoms were relaxed in the static potential, and the phonons were calculated again. Energies are in meV per atom, the static one being measured from the static minimum.

| Change (%) | Volume (Å³/atom) | Static energy | Static pressure (GPa) | Lowest mode (THz) | Mean (THz) | Phonons' free energy at 0 K | 300 K | 600 K | 900 K | In the fit |
| --- | --- | --- | --- | --- | --- | --- | --- | --- | --- | --- |
| −3.5 | 27.277 | 1.17 | 0.395 | 0.07i | 4.300 | 26.67 | −50.82 | −212.79 | −414.54 | yes |
| −2.0 | 27.701 | 0.37 | 0.214 | 0.09i | 4.261 | 26.44 | −52.12 | −215.35 | −418.37 | yes |
| −1.0 | 27.984 | 0.09 | 0.104 | 0.10i | 4.236 | 26.28 | −53.06 | −217.22 | −421.16 | yes |
| 0.0 | 28.267 | 0.00 | 0.000 | 0.11i | 4.211 | 26.12 | −54.05 | −219.18 | −424.10 | yes |
| 1.0 | 28.549 | 0.08 | −0.094 | 0.10i | 4.188 | 25.98 | −54.90 | −220.86 | −426.61 | yes |
| 2.0 | 28.832 | 0.33 | −0.180 | 0.11i | 4.163 | 25.83 | −55.87 | −222.78 | −429.47 | yes |
| 3.5 | 29.256 | 0.95 | −0.292 | 0.11i | 4.128 | 25.61 | −57.34 | −225.70 | −433.85 | yes |
| 5.0 | 29.680 | 1.85 | −0.383 | 0.10i | 4.094 | 25.40 | −58.90 | −228.82 | −438.53 | yes |
| 7.0 | 30.245 | 3.39 | −0.480 | 0.10i | 4.055 | 25.15 | −60.68 | −232.34 | −443.80 | yes |
| 9.5 | 30.952 | 5.67 | −0.537 | 0.10i | 4.021 | 24.94 | −62.20 | −235.36 | −448.31 | no |

Modes that are imaginary or under 0.1 THz are left out of the sums, and take their entropy with them. So the fit uses the longest run of volumes round the static one in which a real lowest mode keeps a third of its frequency, the share that is left out changes by under 0.05%, the cell relaxed, and the results lie on smooth curves.

The static energy is fitted by a third-order Birch–Murnaghan curve, which gives the calculated pressures within 0.01 GPa, and the phonons' free energy by a parabola, which misses it at 300 K by at most 0.121 meV per atom. Their sum F is least at the equilibrium volume. There B = V·∂²F/∂V², α = (∂s/∂V)/B with s the entropy, and Cp = Cv + T·V·B·α².

| T (K) | Volume (Å³/atom) | B (GPa) | α volume (10⁻⁶/K) | The same to first order | Cp (J/(K mol of atoms)) |
| --- | --- | --- | --- | --- | --- |
| 0 | 28.5165 | 9.2 | 0.0 | 0.0 | 0.000 |
| 50 | 28.6241 | 8.7 | 145.5 | 128.2 | 12.298 |
| 75 | 28.7428 | 8.3 | 182.2 | 153.7 | 16.109 |
| 100 | 28.8838 | 7.9 | 207.0 | 165.5 | 18.680 |
| 125 | 29.0411 | 7.4 | 228.1 | 171.3 | 20.539 |
| 150 | 29.2147 | 7.0 | 249.3 | 174.5 | 21.966 |
| 200 | 29.6176 | 5.9 | 301.3 | 177.6 | 24.176 |
| 250 | 30.1237 | 4.8 | 383.9 | 179.0 | 26.258 |

By 300 K the least free energy has left the volumes in the fit, and no value is given.

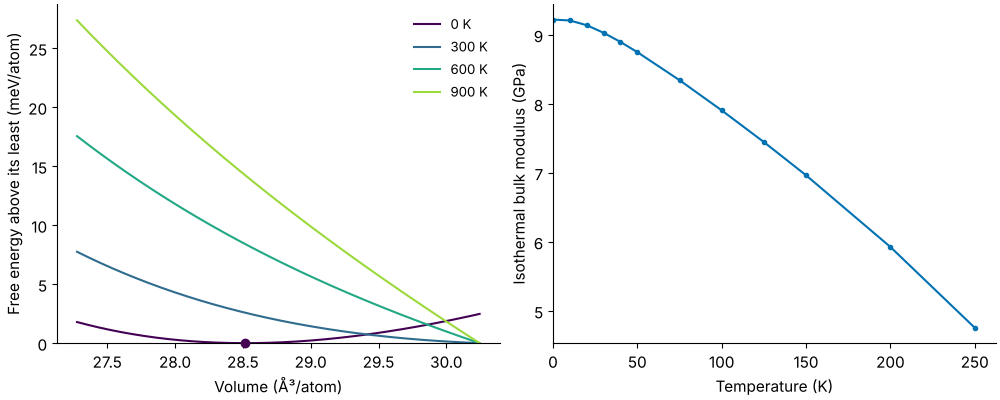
The fitted quasi-harmonic free energy of S81 against volume, each curve measured from its own lowest value, with a dot on each minimum that lies inside the range (left). The bulk modulus is the curvature at the minimum (right).

#### Error bars

The first-order calculation was repeated with a supercell of 612 atoms, a mesh of 8×6×4 and strains of ±1.0%. Its lowest mode is 0.42i THz. At 300 K the two runs give the following.

| Run | α along a (10⁻⁶/K) | along b | along c | α volume | γ = αBV/Cv | Static B (GPa) | Cp (J/(K mol of atoms)) | Entropy (J/(K mol of atoms)) |
| --- | --- | --- | --- | --- | --- | --- | --- | --- |
| Main | 9.80 | 80.78 | 93.02 | 179.71 | 1.27 | 9.81 | 25.30 | 43.83 |
| Repeated | 82.36 | 91.42 | 9.80 | 188.99 | 1.34 | 9.81 | 25.40 | 43.75 |

The route over volume ends at 250 K, so the two theories' difference there is carried to 300 K in proportion to the temperature.

| Value | Source | Arithmetic | Change |
| --- | --- | --- | --- |
| Volume expansion, first order (10⁻⁶/K) | supercell, mesh and strain | 188.99 − 179.71 | 9.28 |
| Volume expansion, first order (10⁻⁶/K) | the two theories | (383.88 − 178.99) × 300/250 | 245.87 |
| Grüneisen parameter, αBV/Cv | supercell, mesh and strain | 1.34 − 1.27 | 0.07 |
| Grüneisen parameter, αBV/Cv | the two theories | 245.87 × 0.0071, which is BV/Cv in 10⁶ K | 1.75 |
| Cp (J/(K mol of atoms)) | supercell, mesh and strain | 25.40 − 25.30 | 0.10 |
| Cp (J/(K mol of atoms)) | the expansion's bar | 2 × 246.05/179.71 × 1.75, which is Cp − Cv | 4.79 |
| Vibrational entropy (J/(K mol of atoms)) | supercell, mesh and strain | 43.75 − 43.83 | −0.08 |
| Static bulk modulus (GPa) | supercell, mesh and strain | 9.81 − 9.81 | 0.00 |

A value's bar is the root of the sum of the squares of its changes, and at least one in the last place that is printed.

### The polymorph's values

| At 300 K | Value | Error bar | The bar covers |
| --- | --- | --- | --- |
| Volume expansion, first order (10⁻⁶/K) | 179.7 | ±246.0 | supercell, mesh and strain; the two theories |
| Grüneisen parameter, αBV/Cv | 1.27 | ±1.75 | supercell, mesh and strain; the two theories |
| Cp (J/(K mol of atoms)) | 25.30 | ±4.79 | supercell, mesh and strain; the expansion's bar |
| Vibrational entropy (J/(K mol of atoms)) | 43.83 | ±0.08 | supercell, mesh and strain |
| Static bulk modulus (GPa) | 9.8 | ±0.1 | supercell, mesh and strain |
| Cp (J/(g K)) | 0.345 | ±0.065 | supercell, mesh and strain; the expansion's bar |
| Debye temperature of the hot limit, from the mean square frequency (K) | 339 | not calculated | nothing |

The linear expansion of S81 at 300 K, to first order and in 10⁻⁶/K, is:

| Run | Along a | Along b | Along c | Least principal value | Middle | Greatest |
| --- | --- | --- | --- | --- | --- | --- |
| Main | 9.8 | 80.8 | 93.0 | 3.7 | 82.3 | 93.7 |
| Repeated with other settings | 82.4 | 91.4 | 9.8 | −25.4 | 87.3 | 127.1 |

As a test, six supercells were drawn from the harmonic phonons' own distribution of displacements, with zero-point motion. This is the rms force that the harmonic constants miss in them, as a share of the whole, at the first of 100, 300 and 600 K where it passes 40%. The test's supercell is smaller than the phonons', and has harmonic constants of its own. A large share need not shift an element's mean frequency much.

| T (K) | All atoms of S81 | Cl | Hg | Bi |
| --- | --- | --- | --- | --- |
| 300 | 55% | 59% | 47% | 34% |

No bar covers anharmonicity beyond the quasi-harmonic level or the functional's error. The two runs' linear values differ by over half of their range, so the anisotropy isn't resolved. For these phonons DFT's structure of S81 was relaxed afresh in the learned potential, which changed it by 2.3% in volume and up to 0.39 Å in an atom's place. The phonons are those of the result, which can differ from the search's structure too. With the force constants interpolated between the supercell's own wave vectors, S81 has imaginary modes down to 0.11i THz, which are left out of any sum that meets them. At q = (1/8, 0, −1/8) in the conventional cell's reciprocal axes, interpolation gives 0.11i THz, and a supercell that holds that wave vector gives 0.08 THz. So that mode is an artefact of the interpolation. The potential has no spins, so magnetic order, its heat capacity and its coupling to the lattice are left out. In S81 55% of the rms force at 300 K isn't harmonic, so its values at that temperature and above are rough. No separate long-range electric term is added to the phonons, so the splitting of longitudinal from transverse optical modes is missing at Γ and rough near it. Values above room temperature assume that the phase survives.



## Inelastic neutron scattering of polymorph S81

The phonons here are calculated in the learned interatomic potential that was used for the structure search.

A neutron that creates a phonon loses that phonon's energy, so the scattering at each momentum transfer Q maps the spectrum. For one mode of angular frequency ω and eigenvector e, the strength is |Σ b·exp(−Q·U·Q/2)·(Q·e)/√m|²·(n + 1)·ħ/(2ω). Σ runs over the primitive cell's N atoms, b is the natural element's coherent scattering length in pymatgen's table, U the atom's mean square displacement, m its mass and n the mode's occupation. The dynamical matrix is taken at Q with the atoms' positions in its phases, so e already holds the phase factor through which the atoms interfere. S(Q, E) is the sum of the strengths in an energy bin, averaged over the directions of Q, and divided by N and by the bin's width. Modes under 0.1 THz are left out.

### Polymorph S81

The phonons are the learned potential's, from a supercell of 1512 atoms. In each of 40 shells of Q, 0.25 1/Å thick, 100 vectors were drawn at random. The table gives S(Q, E) in thousandths of fm² per meV and atom, averaged over ranges of Q in 1/Å. Empty rows are skipped. Below the optical modes the scattering comes from few of the vectors, and is the least sure. Warming fills the low modes, but its thermal factor also weakens every one-phonon line, so the warm spectrum can lie under the cold one at high energies.

| Energy (meV) | 20 K, Q 0 to 2 | 20 K, Q 2 to 4 | 20 K, Q 4 to 6 | 20 K, Q 6 to 8 | 20 K, Q 8 to 10 | 300 K, Q 2 to 10 |
| --- | --- | --- | --- | --- | --- | --- |
| 0.0 to 1.8 | 29.9 | 426.8 | 913.0 | 1543.5 | 2190.9 | 2029.2 |
| 1.8 to 3.6 | 35.4 | 403.1 | 940.9 | 1583.3 | 2047.3 | 1483.7 |
| 3.6 to 5.3 | 41.3 | 370.4 | 855.4 | 1406.0 | 1823.3 | 965.3 |
| 5.3 to 7.1 | 29.1 | 242.7 | 555.9 | 896.7 | 1130.9 | 470.2 |
| 7.1 to 8.9 | 26.1 | 205.1 | 471.9 | 763.1 | 992.9 | 332.9 |
| 8.9 to 10.7 | 24.8 | 187.9 | 451.0 | 715.9 | 939.6 | 288.2 |
| 10.7 to 12.4 | 18.0 | 132.0 | 326.9 | 534.7 | 703.6 | 205.3 |
| 12.4 to 14.2 | 15.9 | 120.5 | 277.6 | 462.4 | 627.1 | 161.6 |
| 14.2 to 16.0 | 11.8 | 78.5 | 191.3 | 327.4 | 442.7 | 112.8 |
| 16.0 to 17.8 | 12.6 | 79.0 | 198.1 | 333.1 | 466.1 | 112.2 |
| 17.8 to 19.5 | 14.0 | 82.4 | 204.2 | 352.6 | 499.4 | 119.1 |
| 19.5 to 21.3 | 8.6 | 48.8 | 120.9 | 206.5 | 280.1 | 72.0 |
| 21.3 to 23.1 | 3.5 | 19.0 | 48.7 | 85.5 | 121.1 | 30.7 |
| 23.1 to 24.9 | 3.4 | 17.7 | 44.7 | 76.0 | 105.6 | 19.9 |
| 26.6 to 28.4 | 0.2 | 1.5 | 4.1 | 8.0 | 7.7 | 2.2 |
| 28.4 to 30.2 | 2.3 | 16.5 | 43.8 | 72.2 | 105.2 | 23.1 |
| 30.2 to 32.0 | 3.4 | 19.1 | 52.6 | 93.8 | 131.4 | 24.4 |
| 32.0 to 33.7 | 3.4 | 20.7 | 52.5 | 95.3 | 130.0 | 27.9 |
| 33.7 to 35.5 | 1.4 | 8.7 | 21.2 | 36.5 | 58.9 | 10.9 |
| 35.5 to 37.3 | 3.4 | 17.8 | 44.3 | 75.9 | 105.9 | 18.0 |
| 37.3 to 39.1 | 4.4 | 22.0 | 56.1 | 96.4 | 137.8 | 22.8 |
| 39.1 to 40.8 | 0.9 | 6.7 | 15.2 | 27.0 | 33.5 | 3.8 |
| 40.8 to 42.6 | 0.8 | 5.7 | 13.6 | 24.0 | 29.9 | 3.0 |
| 42.6 to 44.4 | 1.1 | 4.3 | 12.3 | 20.4 | 25.3 | 3.0 |
| 44.4 to 46.2 | 1.0 | 3.9 | 11.9 | 18.8 | 22.0 | 2.3 |
| 46.2 to 47.9 | 0.4 | 1.4 | 3.6 | 5.4 | 6.7 | 0.7 |
| 47.9 to 49.7 | 0.6 | 2.4 | 7.5 | 11.7 | 14.8 | 1.3 |
| 67.5 to 69.3 | 2.3 | 9.7 | 25.6 | 35.0 | 45.9 | 2.5 |

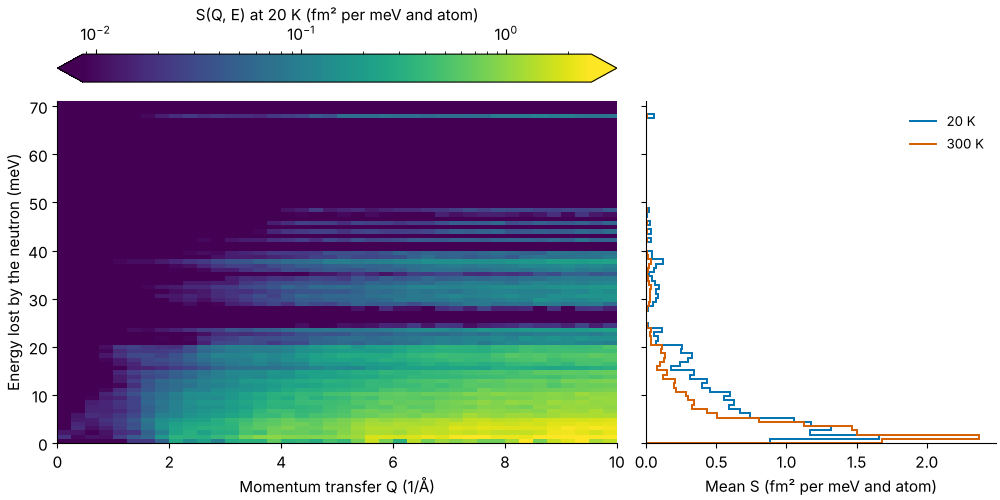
The coherent one-phonon scattering by a powder of S81 at 20 K (left, on a logarithmic scale), and its mean over Q from 2 to 10 1/Å at two temperatures (right). The speckle comes from sampling 100 vectors in each shell of Q.

These are the peaks of the mean spectrum at 20 K. A peak is a bin, 0.89 meV wide, that stands over three combined standard errors above the dip between it and any higher one. The search starts after the first bin that lies wholly above 0.1 THz, and at most the ten highest are listed. The spectrum is highest at 1.3 meV, with S = 1.6567 ±0.0339, but that bin doesn't pass this test, so the table omits it.

| Energy (meV) | THz | S (fm² per meV and atom) | Standard error of S over ten batches of directions |
| --- | --- | --- | --- |
| 3.1 | 0.75 | 1.3179 | ±0.0164 |
| 8.4 | 2.04 | 0.6281 | ±0.0044 |
| 10.2 | 2.47 | 0.5954 | ±0.0040 |
| 12.9 | 3.11 | 0.4341 | ±0.0035 |
| 14.7 | 3.54 | 0.3438 | ±0.0044 |
| 18.2 | 4.40 | 0.3238 | ±0.0053 |
| 23.5 | 5.69 | 0.1091 | ±0.0014 |
| 30.6 | 7.41 | 0.0809 | ±0.0010 |
| 32.4 | 7.84 | 0.0894 | ±0.0014 |
| 37.7 | 9.12 | 0.1162 | ±0.0023 |

### Limits

As a test, six supercells were drawn from the harmonic phonons' own distribution of displacements, with zero-point motion. This is the rms force that the harmonic constants miss in them, as a share of the whole, at the first of 100, 300 and 600 K where it passes 40%. The test's supercell is smaller than the phonons', and has harmonic constants of its own. A large share need not shift an element's mean frequency much.

| T (K) | All atoms of S81 | Cl | Hg | Bi |
| --- | --- | --- | --- | --- |
| 300 | 55% | 59% | 47% | 34% |

The bars cover the sampling alone. Incoherent scattering, absorption, scattering by several phonons and the modes' widths are left out, as is which Q and E an instrument can reach. For these phonons DFT's structure of S81 was relaxed afresh in the learned potential, which changed it by 2.3% in volume and up to 0.39 Å in an atom's place. The phonons are those of the result, which can differ from the search's structure too. With the force constants interpolated between the supercell's own wave vectors, S81 has imaginary modes down to 0.11i THz, which are left out of any sum that meets them. At q = (1/8, 0, −1/8) in the conventional cell's reciprocal axes, interpolation gives 0.11i THz, and a supercell that holds that wave vector gives 0.08 THz. So that mode is an artefact of the interpolation. In S81 55% of the rms force at 300 K isn't harmonic, so its values at that temperature and above are rough. No separate long-range electric term is added to the phonons, so the splitting of longitudinal from transverse optical modes is missing at Γ and rough near it. Neutrons are strongly absorbed by natural Hg, and that absorption is left out. The potential has no spins, and magnetic scattering is left out.

## Local structure and the atoms' vibrations of polymorph S81

The phonons here are calculated in the learned interatomic potential that was used for the structure search.

Total scattering and X-ray absorption fine structure see distances between atoms, blurred by vibration. Neighbours tend to move together, so the blur is less than their separate motions would give. For two atoms joined by the unit vector d, the mean square relative displacement is σ² = d·U₁·d + d·U₂·d − 2⟨(d·u₁)(d·u₂)⟩, where U is an atom's own mean square displacement and the last term is summed over all the phonons with their phases.

### Polymorph S81

The phonons are the learned potential's, from a supercell of 1512 atoms and a mesh of 10×8×6 wave vectors. Distances are those of its static structure, with no thermal expansion.

#### Near contacts

Each row is a set of contacts that symmetry makes equal, in the first shell of its two elements. Two elements are listed if their shortest distance is within 1.25 times the larger of their nearest-neighbour distances. A shell ends at the widest gap in their distances that begins within 1.35 times the shortest. σ² is in Å². The last column is the share of the two atoms' separate motion at 300 K that their moving together removes.

| Pair | Length (Å) | In the primitive cell | σ² at 20 K | σ² at 100 K | σ² at 200 K | σ² at 300 K | σ² at 450 K | σ² at 600 K | Correlation |
| --- | --- | --- | --- | --- | --- | --- | --- | --- | --- |
| Cl–Cl | 1.992 | 1 | 0.0017 | 0.0017 | 0.0018 | 0.0020 | 0.0025 | 0.0030 | 99% |
| Cl–Cl | 1.992 | 1 | 0.0017 | 0.0017 | 0.0018 | 0.0020 | 0.0025 | 0.0030 | 99% |
| Cl–Cl | 1.993 | 1 | 0.0017 | 0.0017 | 0.0018 | 0.0020 | 0.0025 | 0.0030 | 99% |
| Hg–Cl | 2.273 | 1 | 0.0015 | 0.0016 | 0.0018 | 0.0023 | 0.0031 | 0.0040 | 98% |
| Hg–Cl | 2.278 | 1 | 0.0016 | 0.0016 | 0.0019 | 0.0023 | 0.0031 | 0.0040 | 98% |
| Hg–Cl | 2.291 | 1 | 0.0016 | 0.0017 | 0.0020 | 0.0025 | 0.0034 | 0.0044 | 97% |
| Hg–Cl | 2.308 | 1 | 0.0017 | 0.0018 | 0.0022 | 0.0027 | 0.0038 | 0.0049 | 97% |
| Hg–Cl | 2.313 | 1 | 0.0017 | 0.0019 | 0.0023 | 0.0030 | 0.0042 | 0.0054 | 97% |
| Hg–Cl | 2.324 | 1 | 0.0018 | 0.0019 | 0.0024 | 0.0032 | 0.0044 | 0.0057 | 97% |
| Bi–Cl | 2.482 | 1 | 0.0019 | 0.0020 | 0.0026 | 0.0034 | 0.0047 | 0.0061 | 97% |
| Bi–Cl | 2.492 | 1 | 0.0020 | 0.0021 | 0.0028 | 0.0037 | 0.0052 | 0.0068 | 93% |
| Bi–Cl | 2.501 | 1 | 0.0020 | 0.0022 | 0.0029 | 0.0039 | 0.0055 | 0.0072 | 92% |
| Bi–Cl | 2.503 | 1 | 0.0020 | 0.0022 | 0.0030 | 0.0039 | 0.0056 | 0.0072 | 92% |
| Bi–Cl | 2.506 | 1 | 0.0020 | 0.0022 | 0.0030 | 0.0040 | 0.0056 | 0.0073 | 91% |
| Bi–Cl | 2.540 | 1 | 0.0022 | 0.0024 | 0.0033 | 0.0045 | 0.0064 | 0.0084 | 94% |
| Bi–Cl | 2.541 | 1 | 0.0023 | 0.0028 | 0.0041 | 0.0056 | 0.0081 | 0.0106 | 92% |
| Bi–Cl | 2.554 | 1 | 0.0024 | 0.0031 | 0.0046 | 0.0063 | 0.0092 | 0.0120 | 89% |
| Bi–Cl | 2.562 | 1 | 0.0024 | 0.0029 | 0.0042 | 0.0057 | 0.0083 | 0.0108 | 91% |
| Bi–Cl | 2.562 | 1 | 0.0024 | 0.0029 | 0.0042 | 0.0058 | 0.0083 | 0.0109 | 94% |
| Bi–Cl | 2.569 | 1 | 0.0025 | 0.0032 | 0.0047 | 0.0065 | 0.0094 | 0.0124 | 90% |
| Bi–Cl | 2.575 | 1 | 0.0025 | 0.0030 | 0.0044 | 0.0060 | 0.0087 | 0.0114 | 90% |
| Bi–Cl | 2.575 | 1 | 0.0025 | 0.0031 | 0.0047 | 0.0065 | 0.0094 | 0.0124 | 88% |
| Bi–Cl | 2.582 | 1 | 0.0026 | 0.0033 | 0.0050 | 0.0070 | 0.0102 | 0.0134 | 88% |
| Bi–Cl | 2.595 | 1 | 0.0027 | 0.0036 | 0.0055 | 0.0078 | 0.0113 | 0.0149 | 87% |

Where a shell is narrow, a measurement sees its thermal σ² and the static variance of its lengths added together. By kind, and split at any gap of over 0.2 Å, these are:

| Pair | Contacts in the primitive cell | Mean length (Å) | Static variance (Å²) | Thermal σ² at 20 K (Å²) | At 300 K | Range of lengths (Å) | Range of σ² at 300 K |
| --- | --- | --- | --- | --- | --- | --- | --- |
| Cl–Cl | 3 | 1.992 | 0.0000 | 0.0017 | 0.0020 | 1.992 to 1.993 | 0.0020 to 0.0020 |
| Hg–Cl | 6 | 2.298 | 0.0003 | 0.0017 | 0.0027 | 2.273 to 2.324 | 0.0023 to 0.0032 |
| Bi–Cl | 15 | 2.543 | 0.0013 | 0.0023 | 0.0054 | 2.482 to 2.595 | 0.0034 to 0.0078 |

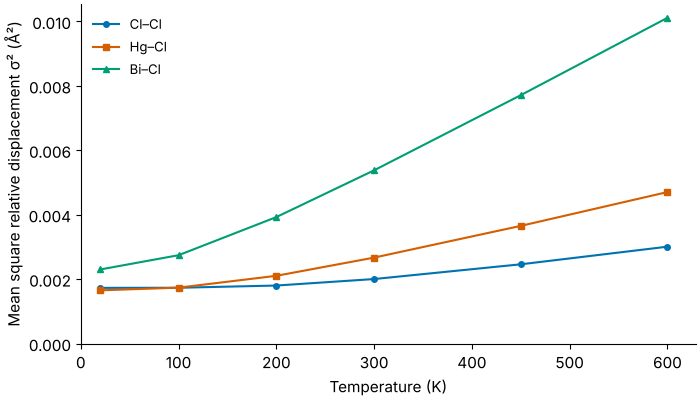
The mean σ² of each kind of near contact in S81. A stiff bond has a small value that rises slowly.

#### Pair distribution

Every pair within 13.5 Å adds a Gaussian of variance σ² at its distance. With ρᵢⱼ(r) the pairs of two elements per Å and per atom, each counted from both of its atoms, ρ the atoms per Å³ and w an element's weight, G(r) = Σ wᵢ·wⱼ·ρᵢⱼ(r)/(⟨w⟩²·r) − 4πr·ρ. Here ρ = 1/28.267. For X-rays w is taken as the atomic number, and for neutrons it is the natural element's scattering length in pymatgen's table. At 300 K, in 1/Å²:

| r (Å) | X-rays | neutrons |
| --- | --- | --- |
| 1.20 | −0.53 | −0.53 |
| 1.30 | −0.58 | −0.58 |
| 1.40 | −0.62 | −0.62 |
| 1.50 | −0.67 | −0.67 |
| 1.60 | −0.71 | −0.71 |
| 1.70 | −0.76 | −0.76 |
| 1.80 | −0.80 | −0.80 |
| 1.90 | −0.82 | −0.75 |
| 2.00 | −0.67 | −0.17 |
| 2.10 | −0.92 | −0.89 |
| 2.20 | −0.67 | −0.69 |
| 2.30 | 0.44 | 0.35 |
| 2.40 | −0.30 | −0.51 |
| 2.50 | 1.10 | 0.27 |
| 2.60 | 0.57 | −0.02 |
| 2.70 | −0.50 | −0.67 |
| 2.80 | −0.47 | −0.65 |
| 2.90 | −0.14 | −0.40 |
| 3.00 | −0.05 | −0.24 |
| 3.10 | −0.17 | −0.15 |
| 3.20 | −0.26 | 0.10 |
| 3.30 | −0.20 | 0.65 |
| 3.40 | −0.06 | 1.32 |
| 3.50 | −0.01 | 1.70 |
| 3.60 | −0.14 | 1.59 |
| 3.70 | −0.35 | 1.15 |
| 3.80 | −0.43 | 0.64 |
| 3.90 | −0.09 | 0.24 |
| 4.00 | 0.59 | 0.01 |
| 4.10 | 0.69 | −0.19 |
| 4.20 | 0.05 | −0.40 |
| 4.30 | −0.39 | −0.52 |
| 4.40 | −0.40 | −0.53 |
| 4.50 | −0.15 | −0.40 |
| 4.60 | 0.20 | −0.29 |
| 4.70 | 0.56 | −0.34 |
| 4.80 | 0.81 | −0.39 |
| 4.90 | 0.85 | −0.41 |
| 5.00 | 0.67 | −0.44 |
| 5.10 | 0.43 | −0.44 |
| 5.20 | 0.21 | −0.37 |
| 5.30 | 0.10 | −0.18 |
| 5.40 | 0.09 | 0.08 |
| 5.50 | 0.10 | 0.21 |
| 5.60 | 0.09 | 0.17 |
| 5.70 | 0.06 | 0.09 |
| 5.80 | 0.03 | 0.04 |
| 5.90 | 0.00 | 0.03 |
| 6.00 | −0.02 | 0.07 |
| 6.10 | −0.04 | 0.14 |
| 6.20 | −0.10 | 0.21 |
| 6.30 | −0.19 | 0.29 |
| 6.40 | −0.27 | 0.37 |
| 6.50 | −0.29 | 0.46 |
| 6.60 | −0.24 | 0.54 |
| 6.70 | −0.17 | 0.57 |
| 6.80 | −0.13 | 0.53 |
| 6.90 | −0.11 | 0.41 |
| 7.00 | −0.10 | 0.23 |
| 7.10 | −0.08 | 0.01 |
| 7.20 | −0.07 | −0.24 |
| 7.30 | −0.13 | −0.47 |
| 7.40 | −0.28 | −0.63 |
| 7.50 | −0.44 | −0.70 |
| 7.60 | −0.47 | −0.64 |
| 7.70 | −0.33 | −0.47 |
| 7.80 | −0.12 | −0.26 |
| 7.90 | 0.09 | −0.07 |
| 8.00 | 0.29 | 0.05 |

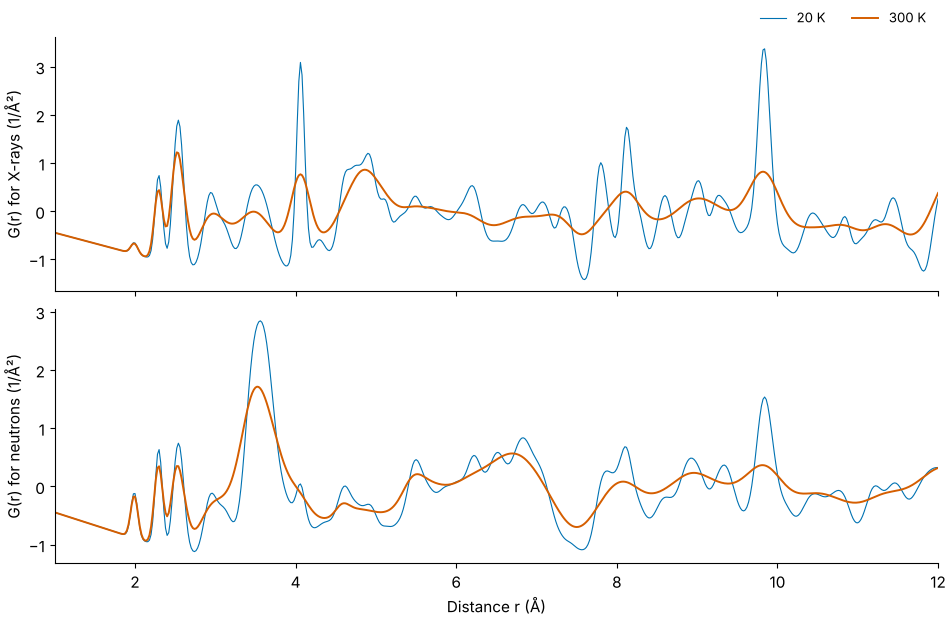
The reduced pair distribution function of S81 at 20 and 300 K, weighted for X-rays and for neutrons. The peaks' widths come from harmonic vibration alone, with no instrument's blur.

#### Kinetic energies and isotopes

An atom's kinetic energy K is half of its share of every mode's energy, and its mean force constant is its mass times its mean square angular frequency. K exceeds the classical 3kT/2 by an amount that, when hot, goes as the force constant over the mass, so among one element's sites the stiffest draws the heavy isotopes most. Modes too soft to count elsewhere are given their classical energy here. For a nominal isotope one unit heavier than the element's mean mass m, whether or not it has one, ln β = (K/kT − 3/2)/(m + 1), to first order in the mass. For the first site below at 300 K that is (42.136/25.852 − 1.5)/(35.45 + 1) = 3.56×10⁻³. Between two phases at equilibrium the difference of their 1000 ln β is the vibrational part of the fractionation, per thousand. In the heaviest elements the nucleus's size matters more.

| Element | Atoms | Nearest neighbour (Å) | K at 20 K (meV) | K at 300 K | K at 600 K | Force constant (N/m) | 1000 ln β at 300 K | At 600 K |
| --- | --- | --- | --- | --- | --- | --- | --- | --- |
| Cl | 1 | 2.273 | 16.736 | 42.136 | 79.287 | 98 | 3.56 | 0.92 |
| Cl | 1 | 2.503 | 15.542 | 41.348 | 78.865 | 74 | 2.73 | 0.69 |
| Cl | 1 | 2.313 | 15.038 | 41.541 | 78.973 | 80 | 2.93 | 0.75 |
| Cl | 1 | 1.992 | 14.575 | 42.586 | 79.596 | 118 | 4.04 | 1.08 |
| Cl | 1 | 2.582 | 15.449 | 41.130 | 78.749 | 67 | 2.50 | 0.63 |
| Cl | 1 | 1.993 | 13.257 | 42.391 | 79.497 | 112 | 3.83 | 1.03 |
| Cl | 1 | 2.637 | 10.702 | 40.048 | 78.198 | 36 | 1.35 | 0.34 |
| Cl | 1 | 2.506 | 15.489 | 41.304 | 78.842 | 73 | 2.68 | 0.68 |
| Cl | 1 | 2.575 | 14.808 | 41.032 | 78.699 | 65 | 2.39 | 0.61 |
| Cl | 1 | 2.324 | 15.592 | 41.550 | 78.975 | 80 | 2.94 | 0.75 |
| Cl | 1 | 1.992 | 13.289 | 42.395 | 79.499 | 112 | 3.84 | 1.03 |
| Cl | 1 | 2.569 | 15.236 | 41.090 | 78.728 | 66 | 2.45 | 0.62 |
| Cl | 1 | 2.575 | 15.513 | 41.150 | 78.759 | 68 | 2.52 | 0.64 |
| Cl | 1 | 2.540 | 14.691 | 41.243 | 78.812 | 71 | 2.62 | 0.67 |
| Cl | 1 | 2.278 | 16.482 | 42.061 | 79.247 | 96 | 3.48 | 0.90 |
| Cl | 1 | 2.501 | 15.245 | 41.294 | 78.837 | 72 | 2.67 | 0.68 |
| Cl | 1 | 2.291 | 15.344 | 41.769 | 79.095 | 87 | 3.17 | 0.82 |
| Cl | 1 | 2.562 | 16.198 | 41.373 | 78.873 | 74 | 2.75 | 0.70 |
| Cl | 1 | 2.595 | 15.360 | 41.107 | 78.736 | 67 | 2.47 | 0.63 |
| Cl | 1 | 2.562 | 13.530 | 40.738 | 78.550 | 56 | 2.08 | 0.53 |
| Cl | 1 | 2.482 | 14.481 | 41.216 | 78.800 | 70 | 2.59 | 0.66 |
| Cl | 1 | 2.492 | 14.928 | 41.249 | 78.816 | 71 | 2.62 | 0.67 |
| Cl | 1 | 2.541 | 15.479 | 41.254 | 78.814 | 71 | 2.63 | 0.67 |
| Cl | 1 | 2.308 | 16.278 | 41.844 | 79.129 | 89 | 3.25 | 0.83 |
| Cl | 1 | 1.992 | 14.256 | 42.504 | 79.553 | 115 | 3.95 | 1.06 |
| Cl | 1 | 2.554 | 15.552 | 41.228 | 78.800 | 70 | 2.60 | 0.66 |
| Cl | 1 | 1.993 | 13.635 | 42.447 | 79.526 | 114 | 3.89 | 1.05 |
| Cl | 1 | 1.992 | 14.171 | 42.509 | 79.556 | 115 | 3.96 | 1.06 |
| Hg | 1 | 2.313 | 6.725 | 39.654 | 78.007 | 145 | 0.17 | 0.04 |
| Hg | 1 | 2.273 | 7.006 | 39.804 | 78.087 | 171 | 0.20 | 0.05 |
| Hg | 1 | 2.291 | 6.983 | 39.746 | 78.055 | 161 | 0.19 | 0.05 |
| Bi | 1 | 2.492 | 7.750 | 39.611 | 77.979 | 141 | 0.15 | 0.04 |
| Bi | 1 | 2.482 | 7.922 | 39.712 | 78.031 | 158 | 0.17 | 0.04 |
| Bi | 1 | 2.503 | 7.847 | 39.618 | 77.982 | 142 | 0.15 | 0.04 |
| Bi | 1 | 2.506 | 7.751 | 39.629 | 77.988 | 144 | 0.16 | 0.04 |
| Bi | 1 | 2.501 | 7.926 | 39.658 | 78.003 | 149 | 0.16 | 0.04 |

### Limits

As a test, six supercells were drawn from the harmonic phonons' own distribution of displacements, with zero-point motion. This is the rms force that the harmonic constants miss in them, as a share of the whole, at the first of 100, 300 and 600 K where it passes 40%. The test's supercell is smaller than the phonons', and has harmonic constants of its own. A large share need not shift an element's mean frequency much.

| T (K) | All atoms of S81 | Cl | Hg | Bi |
| --- | --- | --- | --- | --- |
| 300 | 55% | 59% | 47% | 34% |

The motion is harmonic, so the peaks are symmetric. These values have no error bar of their own. For these phonons DFT's structure of S81 was relaxed afresh in the learned potential, which changed it by 2.3% in volume and up to 0.39 Å in an atom's place. The phonons are those of the result, which can differ from the search's structure too. With the force constants interpolated between the supercell's own wave vectors, S81 has imaginary modes down to 0.11i THz, which are left out of any sum that meets them. At q = (1/8, 0, −1/8) in the conventional cell's reciprocal axes, interpolation gives 0.11i THz, and a supercell that holds that wave vector gives 0.08 THz. So that mode is an artefact of the interpolation. The potential has no spins, so magnetic order, its heat capacity and its coupling to the lattice are left out. In S81 55% of the rms force at 300 K isn't harmonic, so its values at that temperature and above are rough. No separate long-range electric term is added to the phonons, so the splitting of longitudinal from transverse optical modes is missing at Γ and rough near it. Neutrons are strongly absorbed by natural Hg, and that absorption is left out.

## Optical properties of Hg3Bi5Cl28 in polymorph S81

It is one ordered structure, in space group P1.

#### Set-up

The cell has 36 atoms, and these vectors in Å, which fix the axes x, y and z and all fractional coordinates: a₁ = (7.9467, 0.0066, -0.0599); a₂ = (-3.9537, 8.7882, 0.0326); a₃ = (-1.3494, -1.5365, 14.2495). The ground state is that of r²SCAN+rVV10 in VASP, at 600 eV on a 3×2×2 mesh, with 341 valence electrons. No Hubbard U is added. The spins are parallel, as in the relaxation, which need not be the lowest order.

```
       N       E                     dE             d eps       ncg     rms          rms(c)
DAV:   1     0.560159555347E+04    0.56016E+04   -0.16806E+05  7250   0.214E+03
DAV:   2     0.821045594304E+03   -0.47805E+04   -0.45931E+04  6570   0.693E+02
DAV:   3    -0.492854465699E+03   -0.13139E+04   -0.12310E+04  9740   0.375E+02
DAV:   4    -0.717752377395E+03   -0.22490E+03   -0.21739E+03 11540   0.179E+02
DAV:   5    -0.731384541722E+03   -0.13632E+02   -0.13278E+02 11580   0.582E+01
DAV:   6    -0.731914153038E+03   -0.52961E+00   -0.52573E+00 11230   0.981E+00    0.508E+01
DAV:   7    -0.629826416392E+03    0.10209E+03   -0.22879E+01  9610   0.394E+01    0.390E+01
DAV:   8    -0.627039557462E+03    0.27869E+01   -0.16665E+01 11480   0.167E+01    0.205E+01
DAV:   9    -0.628633700184E+03   -0.15941E+01   -0.61059E+00 10630   0.705E+00    0.954E+00
DAV:  10    -0.627344731367E+03    0.12890E+01   -0.23231E+00 11050   0.841E+00    0.271E+00
DAV:  11    -0.627269091908E+03    0.75639E-01   -0.10837E+00 10360   0.263E+00    0.982E-01
DAV:  12    -0.627270951716E+03   -0.18598E-02   -0.54214E-02 10090   0.969E-01    0.789E-01
DAV:  13    -0.627268823996E+03    0.21277E-02   -0.78614E-03  9520   0.358E-01    0.542E-01
DAV:  14    -0.627265617635E+03    0.32064E-02   -0.85278E-03  9870   0.576E-01    0.204E-01
DAV:  15    -0.627265522955E+03    0.94679E-04   -0.51689E-03  9000   0.218E-01    0.138E-01
DAV:  16    -0.627265007169E+03    0.51579E-03   -0.56184E-04  9610   0.104E-01    0.111E-01
DAV:  17    -0.627264145372E+03    0.86180E-03   -0.62457E-04  9360   0.150E-01    0.857E-02
DAV:  18    -0.627263805881E+03    0.33949E-03   -0.11763E-03  9070   0.126E-01    0.805E-02
DAV:  19    -0.627263777462E+03    0.28419E-04   -0.73870E-04  8060   0.691E-02    0.524E-02
DAV:  20    -0.627263760981E+03    0.16481E-04   -0.10226E-04  7990   0.306E-02    0.458E-02
DAV:  21    -0.627263748004E+03    0.12977E-04   -0.14650E-05  4700   0.231E-02    0.301E-02
DAV:  22    -0.627263728629E+03    0.19375E-04   -0.49382E-05  6710   0.326E-02    0.219E-02
DAV:  23    -0.627263729273E+03   -0.64381E-06   -0.55780E-05  6630   0.208E-02
   1 F= -.62726373E+03 E0= -.62726373E+03  d E =-.283106-141  mag=     1.0000
```

Its density was then held while many empty bands were found on other meshes. ε₂ is the sum of the squared dipoles of all the vertical transitions at each energy, broadened by Gaussians of 0.1 eV, since tetrahedra need too much memory in so large a cell. This treats electrons and holes as independent, so it has no excitons, no local fields and no transitions that need a phonon. These are the optical run's main settings.

```
ENCUT = 600
NBANDS = 450
ISMEAR = 0
SIGMA = 0.1
ISPIN = 2
METAGGA = R2SCAN
LUSE_VDW = True
BPARAM = 11.95
CPARAM = 0.0093
ICHARG = 11
LOPTICS = True
OMEGAMAX = 120
NEDOS = 12001
CSHIFT = 1e-06
```

#### Convergence

On the 2×2×1 mesh VASP's real part begins with the static tensor:

```
  frequency dependent      REAL DIELECTRIC FUNCTION (independent particle, no local field effects) density-density
     E(ev)        X           Y           Z
    0.000000    4.829636    4.560243    4.382094
```

On the 3×3×2 mesh VASP's real part begins with the static tensor:

```
  frequency dependent      REAL DIELECTRIC FUNCTION (independent particle, no local field effects) density-density
     E(ev)        X           Y           Z
    0.000000    4.792151    4.534679    4.386235
```

| Mesh | Distinct points | Bands | Complete to (eV) | Least direct gap (eV) | ε₁(0) along x | Along y | Along z | Mean |
| --- | --- | --- | --- | --- | --- | --- | --- | --- |
| 2×2×1 | 4 | 450 | 23.64 | 1.177 | 4.829 | 4.559 | 4.381 | 4.590 |
| 3×3×2 | 10 | 480 | 25.06 | 1.177 | 4.791 | 4.534 | 4.386 | 4.570 |

A run is complete up to its top band's lowest level, measured from the valence top. VASP rounds the number of bands up to suit its processors, so two meshes can have unlike numbers. The finer mesh is the one used from here on. As a check, the static limit was also summed directly from the dipoles at the mesh's points, as ε = 1 + (8π e²/V) Σ w r²/ΔE, where r² is the squared dipole as a mean over x, y and z, with e² = 14.400 eV Å, V = 994.83 Å³ and w each point's weight with its spins. That gives 4.570, against 4.571 from VASP. Up to 21 eV, where both runs are complete, this sum is 4.519 on the coarser mesh and 4.489 on the finer. The table shows how this sum and the oscillator strengths build up with the transitions' energy.

| Up to (eV) | ε₁(0) so far | Electrons' worth of strength |
| --- | --- | --- |
| 2 | 1.128 | 0.28 |
| 3 | 1.214 | 0.61 |
| 4 | 1.339 | 1.81 |
| 5 | 1.811 | 9.01 |
| 6 | 2.648 | 27.24 |
| 7 | 3.053 | 39.28 |
| 8 | 3.221 | 46.06 |
| 9 | 3.396 | 55.00 |
| 10 | 3.489 | 61.10 |
| 12 | 3.876 | 95.21 |
| 14 | 4.172 | 130.85 |
| 16 | 4.331 | 156.26 |
| 18 | 4.420 | 174.60 |
| 20 | 4.472 | 188.03 |
| 22 | 4.502 | 197.63 |
| 24 | 4.521 | 204.89 |
| 26 | 4.533 | 210.28 |
| 28 | 4.547 | 217.73 |
| 30 | 4.551 | 220.13 |
| all | 4.570 | 245.27 |

A complete set of bands would give about the cell's 341 electrons, so 96 are missing, all in transitions above 25.06 eV. One electron's strength at the energy ΔE adds (4π e² ħ²/mV)/ΔE² = 1.39 eV²/ΔE² to the static permittivity. So the permittivity here is too low, by at most 96 × 1.39/25.06² = 0.21, and by less as far as those transitions lie higher.

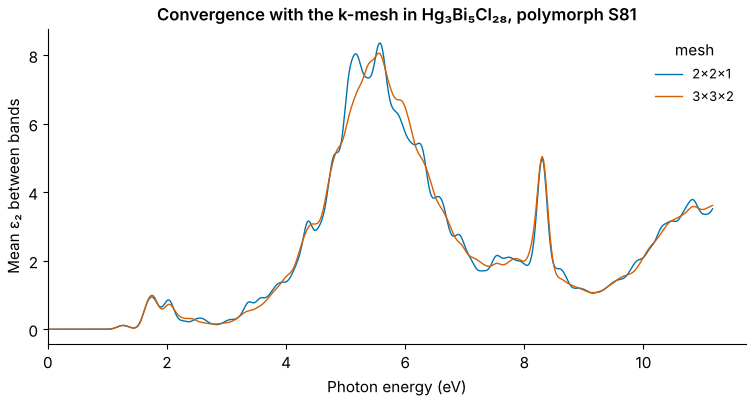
The mean ε₂ of transitions between bands on each k-mesh, as calculated, with no shift and no further smoothing.

#### The gap

The band edges were sought on the finer mesh and in a further run at the held density, at Γ and at the band edges' own points. These are VASP's levels in eV round the gap, where the edges and the least direct gap lie.

```
 spin component 2
 k-point     1 :       0.0000    0.0000    0.0000
  band No.  band energies     occupation
    169       0.6573      1.00000
    170       0.7349      1.00000
    171       1.9113      0.00000
    172       3.2055      0.00000
```

So r²SCAN+rVV10 has the valence top at Γ, spin 2 and the conduction bottom at Γ, spin 2, and its gap is 1.9113 − 0.7349 = 1.176 eV. The least direct gap is 1.176 eV, at Γ, spin 2.

A semilocal functional tends to make gaps too narrow, so the levels were calculated again in the hybrid HSE06. A gap needs fewer k-points than a spectrum does. It was run at 500 eV on a 2×2×1 mesh, with the band edges' own points added at no weight where the mesh lacks them. r²SCAN was run first with the same settings and no rVV10, to give the starting orbitals and a gap to compare with.

```
 spin component 1
 k-point     1 :       0.0000    0.0000    0.0000
  band No.  band energies     occupation
    170       0.6756      1.00000
    171       0.7334      1.00000
    172       3.2337      0.00000
    173       3.5731      0.00000
 k-point     2 :       0.5000    0.0000    0.0000
  band No.  band energies     occupation
    170       0.7136      1.00000
    171       0.7282      1.00000
    172       3.5968      0.00000
    173       3.9869      0.00000
 k-point     3 :       0.0000    0.5000    0.0000
  band No.  band energies     occupation
    170       0.6749      1.00000
    171       0.7083      1.00000
    172       3.5138      0.00000
    173       3.7153      0.00000
 k-point     4 :       0.5000    0.5000    0.0000
  band No.  band energies     occupation
    170       0.6967      1.00000
    171       0.7071      1.00000
    172       3.6050      0.00000
    173       3.9797      0.00000
 spin component 2
 k-point     1 :       0.0000    0.0000    0.0000
  band No.  band energies     occupation
    169       0.6632      1.00000
    170       0.7411      1.00000
    171       1.9256      0.00000
    172       3.2377      0.00000
 k-point     2 :       0.5000    0.0000    0.0000
  band No.  band energies     occupation
    169       0.6917      1.00000
    170       0.7305      1.00000
    171       1.9609      0.00000
    172       3.5989      0.00000
 k-point     3 :       0.0000    0.5000    0.0000
  band No.  band energies     occupation
    169       0.6722      1.00000
    170       0.7094      1.00000
    171       1.9258      0.00000
    172       3.5169      0.00000
 k-point     4 :       0.5000    0.5000    0.0000
  band No.  band energies     occupation
    169       0.6912      1.00000
    170       0.7068      1.00000
    171       1.9669      0.00000
    172       3.6069      0.00000
```

Its gap is 1.9256 − 0.7411 = 1.184 eV, and its least direct gap among these few points 1.185 eV. The hybrid then took these settings and cycles.

```
ENCUT = 500
NBANDS = 184
ISPIN = 2
GGA = PE
LHFCALC = True
HFSCREEN = 0.20787
PRECFOCK = Fast
```

```
       N       E                     dE             d eps       ncg     rms          rms(c)
DAV:   1    -0.121344624597E+03   -0.12134E+03   -0.43496E+00  3232   0.847E+00    0.330E+00
DAV:   2    -0.121418531342E+03   -0.73907E-01   -0.55529E-01  5000   0.323E+00    0.362E+00
DAV:   3    -0.121418387842E+03    0.14350E-03   -0.25856E-02  4560   0.612E-01    0.288E+00
DAV:   4    -0.121415764062E+03    0.26238E-02   -0.54313E-03  3232   0.267E-01    0.221E+00
DAV:   5    -0.121414813471E+03    0.95059E-03   -0.20169E-03  2200   0.198E-01    0.167E+00
DAV:   6    -0.121414493312E+03    0.32016E-03   -0.13353E-03  1936   0.214E-01    0.126E+00
DAV:   7    -0.121414402887E+03    0.90425E-04   -0.11255E-03  1904   0.210E-01
   1 F= -.12141440E+03 E0= -.12141440E+03  d E =-.147669E-45  mag=     1.0000
```

These are its levels at every point that was run.

```
 spin component 1
 k-point     1 :       0.0000    0.0000    0.0000
  band No.  band energies     occupation
    170       0.0790      1.00000
    171       0.0839      1.00000
    172       3.4144      0.00000
    173       3.9969      0.00000
 k-point     2 :       0.5000    0.0000    0.0000
  band No.  band energies     occupation
    170       0.0796      1.00000
    171       0.0899      1.00000
    172       4.1791      0.00000
    173       4.4135      0.00000
 k-point     3 :       0.0000    0.5000    0.0000
  band No.  band energies     occupation
    170       0.0469      1.00000
    171       0.0706      1.00000
    172       3.9173      0.00000
    173       3.9414      0.00000
 k-point     4 :       0.5000    0.5000    0.0000
  band No.  band energies     occupation
    170       0.0453      1.00000
    171       0.0883      1.00000
    172       4.1919      0.00000
    173       4.3833      0.00000
 spin component 2
 k-point     1 :       0.0000    0.0000    0.0000
  band No.  band energies     occupation
    169       0.0402      1.00000
    170       0.0955      1.00000
    171       2.2802      0.00000
    172       3.4193      0.00000
 k-point     2 :       0.5000    0.0000    0.0000
  band No.  band energies     occupation
    169       0.0446      1.00000
    170       0.0955      1.00000
    171       2.3163      0.00000
    172       4.1808      0.00000
 k-point     3 :       0.0000    0.5000    0.0000
  band No.  band energies     occupation
    169       0.0291      1.00000
    170       0.0615      1.00000
    171       2.2807      0.00000
    172       3.9195      0.00000
 k-point     4 :       0.5000    0.5000    0.0000
  band No.  band energies     occupation
    169       0.0468      1.00000
    170       0.0707      1.00000
    171       2.3234      0.00000
    172       4.1934      0.00000
```

The valence top lies at Γ in spin 2 and the conduction bottom at Γ in spin 2, so the gap is 2.2802 − 0.0955 = 2.185 eV. Among these points the least direct gap is 2.185 eV, at Γ. At the same settings the hybrid thus changes the gap by +1.000 eV. Those settings, with no rVV10, a lower cutoff and fewer points, take the gap from r²SCAN+rVV10's 1.176 to 1.185 eV, which no error bar here covers. Against the gap of the spectrum's own bands, HSE06's lies 2.1847 − 1.1764 = 1.0083 eV higher. Moving all their empty levels up by that puts their least direct gap at 1.176 + 1.008 = 2.18 eV.

These are the gaps within each spin, from the levels of those two runs.

| Spin | r²SCAN (eV) | HSE06 (eV) | Change |
| --- | --- | --- | --- |
| 1 | 2.501 | 3.325 | +0.824 |
| 2 | 1.184 | 2.185 | +1.001 |

For an error bar both were run again on a 2×1×1 mesh. First r²SCAN, then HSE06:

```
 spin component 2
 k-point     1 :       0.0000    0.0000    0.0000
  band No.  band energies     occupation
    169       0.6622      1.00000
    170       0.7396      1.00000
    171       1.9260      0.00000
    172       3.2376      0.00000
```

```
 spin component 2
 k-point     2 :       0.5000    0.0000    0.0000
  band No.  band energies     occupation
    169       0.0417      1.00000
    170       0.0933      1.00000
    171       2.3189      0.00000
    172       4.1835      0.00000
 spin component 2
 k-point     1 :       0.0000    0.0000    0.0000
  band No.  band energies     occupation
    169       0.0381      1.00000
    170       0.0927      1.00000
    171       2.2829      0.00000
    172       3.4248      0.00000
```

Here the gaps are 1.9260 − 0.7396 = 1.186 eV and 2.2829 − 0.0933 = 2.190 eV, so the hybrid's change is +1.003 eV. HSE06's gaps on the two meshes differ by |2.1847 − 2.1896| = 0.0049 eV.

Spin–orbit coupling was left out, since no p, d or f shell of arsenic or a heavier element makes up 5% of either band edge.

#### Which transitions are allowed

A transition's oscillator strength along an axis is f = ΔE |r|² / (ħ²/2m), with r the dipole between its two states, read from VASP's file WAVEDER. It is added up over degenerate levels, for one spin. ħ²/2m is 3.810 eV Å². Here and below, physical constants are CODATA's. V1 is the highest filled band and C1 the lowest empty one. Here a transition counts as allowed if f reaches 0.05 along some axis, as forbidden if it stays under 0.001, and as weak in between. These are the lowest at the points of the further run, among those from at most the 11 highest filled bands to at most the 7 lowest empty ones, with r²SCAN+rVV10's own energies.

At Γ:

| ΔE (eV) | Spin | From | To | r² along x, y, z (Å²) | f along x | f along y | f along z | Kind |
| --- | --- | --- | --- | --- | --- | --- | --- | --- |
| 1.176 | 2 | V1 (Cl p 99%) | C1 (Cl p 95%) | 0.0206, 0.0959, 0.0147 | 0.0064 | 0.0296 | 0.0046 | weak |
| 1.254 | 2 | V2 (Cl p 97%) | C1 (Cl p 95%) | 0.0001, 0.0129, 0.0040 | 0.0000 | 0.0043 | 0.0013 | weak |
| 1.327 | 2 | V3 (Cl p 99%) | C1 (Cl p 95%) | 0.0062, 0.0179, 0.0010 | 0.0022 | 0.0062 | 0.0003 | weak |
| 1.368 | 2 | V4 (Cl p 99%) | C1 (Cl p 95%) | 0.0001, 0.0019, 0.0001 | 0.0001 | 0.0007 | 0.0000 | forbidden |
| 1.547 | 2 | V5 (Cl p 77% and Hg d 20%) | C1 (Cl p 95%) | 0.0260, 0.0098, 0.0025 | 0.0106 | 0.0040 | 0.0010 | weak |
| 1.639 | 2 | V6 (Cl p 75% and Hg d 17%) | C1 (Cl p 95%) | 0.3957, 0.3185, 0.3418 | 0.1702 | 0.1370 | 0.1470 | allowed |
| 1.759 | 2 | V7 (Cl p 86%) | C1 (Cl p 95%) | 0.2025, 0.0879, 0.0517 | 0.0935 | 0.0406 | 0.0239 | allowed |
| 1.786 | 2 | V8 (Cl p 92%) | C1 (Cl p 95%) | 0.0092, 0.0011, 0.0001 | 0.0043 | 0.0005 | 0.0001 | weak |
| 1.884 | 2 | V9 (Cl p 94%) | C1 (Cl p 95%) | 0.0007, 0.0146, 0.0424 | 0.0004 | 0.0072 | 0.0210 | weak |
| 1.928 | 2 | V10 (Cl p 87%) | C1 (Cl p 95%) | 0.0072, 0.0030, 0.0025 | 0.0036 | 0.0015 | 0.0013 | weak |
| 1.968 | 2 | V11 (Cl p 86%) | C1 (Cl p 95%) | 0.0813, 0.0466, 0.1899 | 0.0420 | 0.0241 | 0.0981 | allowed |
| 2.471 | 2 | V1 (Cl p 99%) | C2 (Bi p 63%, Cl p 17% and Cl s 12%) | 0.0002, 0.0016, 0.0032 | 0.0001 | 0.0010 | 0.0020 | weak |

The lowest transition, at Γ, goes from Cl p 99% to Cl p 95%. It is weak, with f = 0.030 along y. The lowest allowed one at the points listed lies 0.463 eV higher, at Γ.

#### The spectrum

These are rows of VASP's imaginary part, every 0.1 eV and then every 0.5, on the 3×3×2 mesh, from just under the gap, before any shift.

```
  frequency dependent IMAGINARY DIELECTRIC FUNCTION (independent particle, no local field effects) density-density
     E(ev)      X         Y         Z
    0.900000    0.000003    0.000017    0.000002
    1.000000    0.000377    0.002092    0.000257
    1.100000    0.006677    0.045809    0.005197
    1.200000    0.024327    0.213914    0.023176
    1.300000    0.033933    0.271190    0.033427
    1.400000    0.025119    0.101682    0.016717
    1.500000    0.099870    0.058508    0.049431
    1.600000    0.440357    0.437812    0.431092
    1.700000    0.880605    0.923916    0.916372
    1.800000    0.937110    0.865305    0.925553
    1.900000    0.577302    0.514039    0.736012
    2.000000    0.516435    0.609804    0.976403
    2.100000    0.424213    0.577770    0.905955
    2.200000    0.277632    0.351059    0.555979
    2.300000    0.214474    0.280331    0.458378
    2.400000    0.194049    0.298415    0.445949
    2.500000    0.148599    0.247986    0.361961
    2.600000    0.122707    0.184809    0.282391
    2.700000    0.113437    0.146643    0.234676
    2.800000    0.103861    0.133929    0.215769
    2.900000    0.103885    0.144743    0.262213
    3.000000    0.126018    0.153363    0.289239
    3.100000    0.198272    0.176637    0.343222
    3.200000    0.272899    0.312461    0.479769
    3.300000    0.311347    0.592524    0.563675
    3.400000    0.292902    0.814647    0.533583
    3.500000    0.312382    0.950961    0.587258
    3.600000    0.394115    1.008279    0.775565
    3.700000    0.600621    1.009478    1.118397
    3.800000    0.880626    1.134827    1.331346
    3.900000    1.029148    1.387652    1.516365
    4.000000    1.079236    1.587588    1.961051
    4.100000    1.180536    1.629848    2.349577
    4.200000    1.709216    2.183634    2.534246
    4.300000    2.734253    2.655730    2.621560
    4.400000    3.786787    2.742003    2.593317
    4.500000    3.415873    2.962191    2.867587
    4.600000    3.431585    3.248007    3.331654
    4.700000    4.830552    3.894430    3.857224
    4.800000    6.027420    4.727692    4.170043
    4.900000    6.625742    5.371998    4.068878
    5.000000    6.978713    6.217589    4.298289
    5.100000    7.640521    7.146787    4.685215
    5.200000    8.816740    7.503377    4.601605
    5.300000   10.617871    6.972023    4.567729
    5.400000   11.746599    6.751758    4.854001
    5.500000   12.202392    6.494231    5.178994
    5.600000   12.050191    6.518505    5.375989
    5.700000   10.195738    6.467196    5.355413
    5.800000    8.847656    6.233709    5.406871
    5.900000    8.044884    6.795154    5.284553
    6.000000    7.180785    7.182122    5.108107
    6.100000    6.275926    6.195938    5.037400
    6.200000    5.665960    5.089926    4.893984
    6.300000    5.245560    4.548636    4.968207
    6.400000    4.552782    3.788477    5.032235
    6.500000    3.783708    3.371070    4.535733
    6.600000    3.753109    3.150442    3.762307
    6.700000    3.689050    2.784018    3.224375
    6.800000    3.453621    2.450797    2.528676
    6.900000    3.518167    2.067442    2.062309
    7.000000    3.516778    1.652170    1.832438
    7.100000    3.309901    1.412350    1.646159
    7.200000    3.000055    1.387841    1.731148
    7.300000    2.313749    1.523523    1.888337
    7.400000    1.842250    1.645659    2.015229
    7.500000    1.836400    1.856336    2.033460
    7.600000    1.775364    2.027611    1.891960
    7.700000    1.634847    2.319099    1.798841
    7.800000    1.743428    2.422335    1.961009
    7.900000    1.850916    2.240266    2.067322
    8.000000    1.941332    1.941031    2.094524
    8.100000    2.180289    2.250169    2.623513
    8.200000    2.625912    4.265754    3.895912
    8.300000    3.318799    6.532218    5.258700
    8.400000    2.389969    4.319188    3.551886
    8.500000    1.322145    2.112921    2.059674
    8.600000    1.071574    1.661011    1.733000
    8.700000    1.063743    1.468739    1.587391
    8.800000    1.039743    1.284063    1.517693
    8.900000    0.984288    1.213017    1.450869
    9.000000    0.887823    1.102296    1.436735
    9.100000    0.868934    0.997173    1.358644
    9.200000    0.924221    0.957658    1.332702
    9.300000    1.066524    0.972370    1.322900
    9.400000    1.327586    1.037550    1.382318
    9.500000    1.396372    1.157469    1.528838
    9.600000    1.461961    1.313208    1.718075
    9.700000    1.397243    1.474419    1.820404
    9.800000    1.440084    1.575561    1.892589
    9.900000    1.609141    1.746525    2.106036
   10.000000    1.949968    2.013283    2.343519
   10.100000    2.228156    2.289127    2.632317
   10.200000    2.433691    2.492849    2.818293
   10.300000    2.776961    2.777279    2.902461
   10.400000    3.058327    3.099239    3.037919
   10.500000    2.923685    3.324551    3.320433
   10.600000    2.735931    3.509844    3.600783
   10.700000    2.727615    3.644489    3.823309
   10.800000    2.910278    3.823306    3.919958
   10.900000    3.000585    3.846586    3.807891
   11.000000    3.162434    3.664786    3.679826
   11.100000    3.282645    3.644364    3.780915
   11.500000    3.362638    3.609929    3.692317
   12.000000    3.405562    3.738489    3.784957
   12.500000    2.972377    3.460556    3.423766
   13.000000    2.620144    3.085606    2.884635
   13.500000    2.661341    2.999025    2.734333
   14.000000    2.348136    2.812035    2.338374
   14.500000    2.273857    2.062414    2.136876
   15.000000    1.813975    1.631987    1.842641
   15.500000    1.524830    1.515741    1.571718
   16.000000    1.467483    1.317688    1.445151
   16.500000    1.400695    1.176958    1.307728
   17.000000    1.293899    1.070463    1.193502
   17.500000    1.100515    1.011364    1.065872
   18.000000    0.935008    0.884538    0.942839
   18.500000    0.826060    0.837521    0.849174
   19.000000    0.767888    0.725003    0.801217
   19.500000    0.747308    0.665829    0.711611
   20.000000    0.657829    0.584318    0.620237
   20.500000    0.533486    0.536860    0.570071
   21.000000    0.457167    0.488757    0.515200
   21.500000    0.427570    0.450808    0.449783
   22.000000    0.390757    0.423039    0.420500
   22.500000    0.341268    0.389850    0.398680
   23.000000    0.322038    0.348107    0.359173
   23.500000    0.292994    0.330476    0.314242
```

Every transition under 30 eV was moved up by the 1.008 eV that brings the gap to HSE06's, with its dipole kept, and ε₁ was found again. That takes the mean static permittivity from 4.57 to 4.08, with principal values from 3.63 to 4.53.

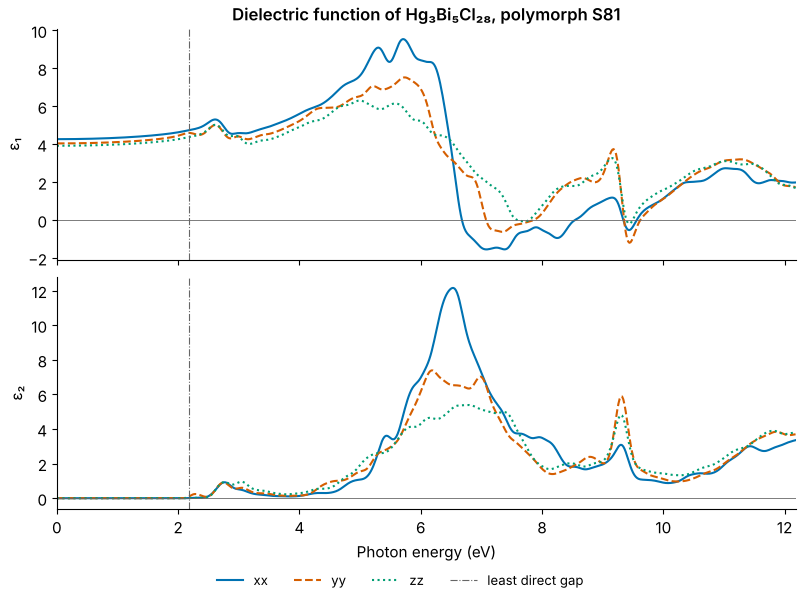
The real (top) and imaginary (bottom) diagonal parts of the dielectric tensor from independent transitions in r²SCAN+rVV10, moved up by 1.01 eV to HSE06's gap, smoothed by 0.05 eV.

The table gives the tensor that results, in the axes above, each value as a mean over 0.02 eV. The complex index is n + ik = √ε, the absorption coefficient is α = 4πk/λ, and the reflectance face on is |(√ε − 1)/(√ε + 1)|². In the table n, k and α are those of the mean of the tensor's diagonal, and R is the mean over its three principal polarisations.

| Energy (eV) | ε₁ xx | ε₁ yy | ε₁ zz | ε₁ xy | ε₁ xz | ε₁ yz | ε₂ xx | ε₂ yy | ε₂ zz | ε₂ xy | ε₂ xz | ε₂ yz | n | k | α (1/µm) | R (%) |
| --- | --- | --- | --- | --- | --- | --- | --- | --- | --- | --- | --- | --- | --- | --- | --- | --- |
| 0.0 | 4.27 | 4.04 | 3.92 | 0.16 | 0.16 | 0.35 | 0.00 | 0.00 | 0.00 | 0.00 | 0.00 | 0.00 | 2.019 | 0.000 | 0.00 | 11.4 |
| 0.5 | 4.28 | 4.06 | 3.94 | 0.17 | 0.16 | 0.35 | 0.00 | 0.00 | 0.00 | 0.00 | 0.00 | 0.00 | 2.023 | 0.000 | 0.00 | 11.4 |
| 1.0 | 4.34 | 4.11 | 3.99 | 0.18 | 0.17 | 0.37 | 0.00 | 0.00 | 0.00 | 0.00 | 0.00 | 0.00 | 2.036 | 0.000 | 0.00 | 11.6 |
| 1.2 | 4.37 | 4.15 | 4.02 | 0.19 | 0.18 | 0.39 | 0.00 | 0.00 | 0.00 | 0.00 | 0.00 | 0.00 | 2.044 | 0.000 | 0.00 | 11.7 |
| 1.3 | 4.39 | 4.17 | 4.04 | 0.20 | 0.19 | 0.39 | 0.00 | 0.00 | 0.00 | 0.00 | 0.00 | 0.00 | 2.049 | 0.000 | 0.00 | 11.8 |
| 1.4 | 4.42 | 4.19 | 4.06 | 0.20 | 0.20 | 0.40 | 0.00 | 0.00 | 0.00 | 0.00 | 0.00 | 0.00 | 2.055 | 0.000 | 0.00 | 11.9 |
| 1.5 | 4.44 | 4.22 | 4.08 | 0.21 | 0.20 | 0.41 | 0.00 | 0.00 | 0.00 | 0.00 | 0.00 | 0.00 | 2.061 | 0.000 | 0.00 | 12.0 |
| 1.6 | 4.47 | 4.25 | 4.11 | 0.22 | 0.21 | 0.43 | 0.00 | 0.00 | 0.00 | 0.00 | 0.00 | 0.00 | 2.068 | 0.000 | 0.00 | 12.1 |
| 1.7 | 4.50 | 4.28 | 4.14 | 0.23 | 0.22 | 0.44 | 0.00 | 0.00 | 0.00 | 0.00 | 0.00 | 0.00 | 2.076 | 0.000 | 0.00 | 12.2 |
| 1.8 | 4.54 | 4.32 | 4.18 | 0.25 | 0.24 | 0.46 | 0.00 | 0.00 | 0.00 | 0.00 | 0.00 | 0.00 | 2.084 | 0.000 | 0.00 | 12.3 |
| 1.9 | 4.58 | 4.37 | 4.22 | 0.26 | 0.26 | 0.48 | 0.00 | 0.00 | 0.00 | 0.00 | 0.00 | 0.00 | 2.095 | 0.000 | 0.00 | 12.5 |
| 2.0 | 4.63 | 4.44 | 4.26 | 0.29 | 0.28 | 0.52 | 0.00 | 0.00 | 0.00 | 0.00 | 0.00 | 0.00 | 2.108 | 0.000 | 0.00 | 12.6 |
| 2.1 | 4.69 | 4.56 | 4.32 | 0.33 | 0.31 | 0.56 | 0.00 | 0.00 | 0.00 | 0.00 | 0.00 | 0.00 | 2.127 | 0.000 | 0.00 | 12.9 |
| 2.2 | 4.75 | 4.62 | 4.39 | 0.36 | 0.34 | 0.60 | 0.02 | 0.20 | 0.02 | 0.05 | 0.02 | 0.06 | 2.142 | 0.019 | 0.42 | 13.1 |
| 2.3 | 4.82 | 4.50 | 4.46 | 0.36 | 0.38 | 0.60 | 0.03 | 0.27 | 0.03 | 0.07 | 0.03 | 0.08 | 2.143 | 0.026 | 0.61 | 13.1 |
| 2.4 | 4.93 | 4.49 | 4.56 | 0.40 | 0.44 | 0.65 | 0.03 | 0.12 | 0.02 | 0.03 | 0.02 | 0.04 | 2.159 | 0.012 | 0.30 | 13.3 |
| 2.5 | 5.14 | 4.77 | 4.79 | 0.58 | 0.62 | 0.86 | 0.09 | 0.05 | 0.04 | 0.03 | 0.03 | 0.04 | 2.214 | 0.014 | 0.35 | 14.1 |
| 2.6 | 5.35 | 5.08 | 5.09 | 0.83 | 0.86 | 1.12 | 0.40 | 0.39 | 0.38 | 0.33 | 0.34 | 0.38 | 2.276 | 0.086 | 2.26 | 14.9 |
| 2.7 | 5.19 | 4.86 | 4.89 | 0.61 | 0.65 | 0.86 | 0.86 | 0.91 | 0.90 | 0.84 | 0.83 | 0.90 | 2.241 | 0.199 | 5.43 | 15.1 |
| 2.8 | 4.68 | 4.34 | 4.46 | 0.05 | 0.14 | 0.34 | 0.96 | 0.89 | 0.94 | 0.88 | 0.90 | 0.90 | 2.131 | 0.218 | 6.20 | 14.1 |
| 2.9 | 4.51 | 4.31 | 4.43 | -0.09 | -0.01 | 0.27 | 0.59 | 0.52 | 0.73 | 0.51 | 0.60 | 0.58 | 2.106 | 0.146 | 4.28 | 13.2 |
| 3.0 | 4.61 | 4.46 | 4.45 | -0.01 | 0.01 | 0.33 | 0.51 | 0.59 | 0.95 | 0.51 | 0.64 | 0.71 | 2.129 | 0.161 | 4.91 | 13.7 |
| 3.1 | 4.56 | 4.26 | 4.05 | -0.18 | -0.22 | 0.02 | 0.44 | 0.59 | 0.93 | 0.48 | 0.58 | 0.70 | 2.077 | 0.157 | 4.94 | 13.0 |
| 3.2 | 4.62 | 4.27 | 4.00 | -0.20 | -0.24 | -0.04 | 0.29 | 0.37 | 0.58 | 0.30 | 0.36 | 0.42 | 2.076 | 0.099 | 3.22 | 12.5 |
| 3.3 | 4.74 | 4.42 | 4.14 | -0.14 | -0.18 | 0.06 | 0.22 | 0.28 | 0.46 | 0.23 | 0.29 | 0.33 | 2.107 | 0.076 | 2.55 | 12.9 |
| 3.4 | 4.83 | 4.51 | 4.22 | -0.11 | -0.16 | 0.08 | 0.20 | 0.30 | 0.45 | 0.22 | 0.28 | 0.34 | 2.127 | 0.074 | 2.55 | 13.1 |
| 3.5 | 4.92 | 4.53 | 4.23 | -0.13 | -0.18 | 0.03 | 0.15 | 0.25 | 0.37 | 0.18 | 0.21 | 0.28 | 2.137 | 0.060 | 2.14 | 13.2 |
| 3.6 | 5.04 | 4.64 | 4.35 | -0.10 | -0.14 | 0.07 | 0.12 | 0.19 | 0.29 | 0.13 | 0.16 | 0.20 | 2.163 | 0.046 | 1.67 | 13.5 |
| 3.7 | 5.16 | 4.76 | 4.47 | -0.07 | -0.10 | 0.12 | 0.12 | 0.15 | 0.24 | 0.11 | 0.13 | 0.15 | 2.191 | 0.038 | 1.44 | 13.9 |
| 3.8 | 5.29 | 4.91 | 4.62 | -0.04 | -0.07 | 0.18 | 0.11 | 0.13 | 0.22 | 0.09 | 0.12 | 0.13 | 2.222 | 0.034 | 1.32 | 14.4 |
| 3.9 | 5.44 | 5.06 | 4.78 | 0.00 | -0.03 | 0.24 | 0.10 | 0.14 | 0.26 | 0.08 | 0.12 | 0.13 | 2.257 | 0.037 | 1.47 | 14.9 |
| 4.0 | 5.60 | 5.22 | 4.90 | 0.04 | 0.00 | 0.29 | 0.12 | 0.15 | 0.29 | 0.09 | 0.11 | 0.13 | 2.289 | 0.041 | 1.66 | 15.4 |
| 4.1 | 5.77 | 5.44 | 5.06 | 0.08 | 0.04 | 0.36 | 0.19 | 0.17 | 0.34 | 0.10 | 0.15 | 0.16 | 2.329 | 0.050 | 2.08 | 15.9 |
| 4.2 | 5.90 | 5.70 | 5.21 | 0.10 | 0.02 | 0.40 | 0.27 | 0.30 | 0.46 | 0.14 | 0.19 | 0.25 | 2.368 | 0.072 | 3.08 | 16.5 |
| 4.3 | 6.01 | 5.90 | 5.24 | 0.11 | 0.01 | 0.37 | 0.31 | 0.56 | 0.56 | 0.19 | 0.18 | 0.34 | 2.393 | 0.099 | 4.33 | 16.9 |
| 4.4 | 6.17 | 5.91 | 5.35 | 0.08 | 0.03 | 0.27 | 0.29 | 0.81 | 0.54 | 0.22 | 0.17 | 0.38 | 2.413 | 0.113 | 5.05 | 17.3 |
| 4.5 | 6.42 | 5.93 | 5.59 | 0.07 | 0.06 | 0.20 | 0.31 | 0.94 | 0.58 | 0.22 | 0.19 | 0.29 | 2.449 | 0.124 | 5.66 | 17.8 |
| 4.6 | 6.72 | 5.93 | 5.87 | 0.10 | 0.09 | 0.29 | 0.38 | 1.01 | 0.76 | 0.19 | 0.20 | 0.17 | 2.489 | 0.144 | 6.72 | 18.4 |
| 4.7 | 7.04 | 6.05 | 6.04 | 0.20 | 0.17 | 0.48 | 0.58 | 1.01 | 1.09 | 0.27 | 0.27 | 0.26 | 2.531 | 0.177 | 8.41 | 19.0 |
| 4.8 | 7.24 | 6.29 | 6.06 | 0.17 | 0.14 | 0.45 | 0.86 | 1.12 | 1.32 | 0.46 | 0.43 | 0.47 | 2.564 | 0.215 | 10.45 | 19.6 |
| 4.9 | 7.36 | 6.47 | 6.21 | -0.01 | 0.02 | 0.33 | 1.03 | 1.37 | 1.50 | 0.55 | 0.48 | 0.49 | 2.596 | 0.250 | 12.40 | 20.2 |
| 5.0 | 7.58 | 6.51 | 6.34 | -0.17 | -0.04 | 0.31 | 1.07 | 1.57 | 1.92 | 0.50 | 0.48 | 0.52 | 2.626 | 0.290 | 14.70 | 20.8 |
| 5.1 | 8.10 | 6.75 | 6.19 | -0.21 | -0.05 | 0.22 | 1.16 | 1.61 | 2.32 | 0.45 | 0.52 | 0.57 | 2.667 | 0.318 | 16.42 | 21.4 |
| 5.2 | 8.78 | 7.13 | 6.01 | -0.34 | -0.17 | 0.11 | 1.66 | 2.12 | 2.52 | 0.43 | 0.65 | 0.53 | 2.731 | 0.384 | 20.26 | 22.5 |
| 5.3 | 9.22 | 6.94 | 5.83 | -0.35 | -0.40 | 0.14 | 2.66 | 2.65 | 2.63 | 0.29 | 0.60 | 0.40 | 2.750 | 0.481 | 25.85 | 23.0 |
| 5.4 | 8.69 | 6.87 | 5.88 | -0.37 | -0.48 | 0.19 | 3.73 | 2.74 | 2.59 | 0.28 | 0.43 | 0.46 | 2.730 | 0.553 | 30.27 | 23.0 |
| 5.5 | 8.17 | 7.00 | 6.10 | -0.40 | -0.42 | 0.16 | 3.45 | 2.95 | 2.83 | 0.23 | 0.34 | 0.48 | 2.722 | 0.565 | 31.49 | 23.1 |
| 5.6 | 9.03 | 7.23 | 6.18 | -0.49 | -0.43 | 0.08 | 3.39 | 3.21 | 3.29 | 0.17 | 0.39 | 0.51 | 2.797 | 0.590 | 33.47 | 24.2 |
| 5.7 | 9.67 | 7.56 | 6.00 | -0.56 | -0.47 | 0.00 | 4.68 | 3.82 | 3.81 | -0.02 | 0.37 | 0.38 | 2.872 | 0.714 | 41.26 | 25.8 |
| 5.8 | 9.31 | 7.47 | 5.55 | -0.40 | -0.56 | 0.20 | 5.94 | 4.66 | 4.16 | -0.31 | 0.50 | 0.23 | 2.860 | 0.860 | 50.56 | 26.6 |
| 5.9 | 8.55 | 7.26 | 5.22 | -0.02 | -0.86 | 0.35 | 6.59 | 5.31 | 4.09 | -0.24 | 0.40 | 0.51 | 2.812 | 0.948 | 56.68 | 26.8 |
| 6.0 | 8.46 | 6.96 | 5.28 | 0.01 | -0.93 | 0.14 | 6.91 | 6.15 | 4.26 | 0.03 | 0.11 | 0.58 | 2.819 | 1.024 | 62.29 | 27.6 |
| 6.1 | 8.29 | 6.26 | 4.93 | -0.08 | -0.89 | 0.19 | 7.62 | 7.09 | 4.67 | 0.08 | 0.00 | 0.52 | 2.797 | 1.155 | 71.39 | 28.7 |
| 6.2 | 8.40 | 4.81 | 4.51 | -0.10 | -0.92 | 0.22 | 8.69 | 7.52 | 4.62 | 0.12 | -0.17 | 0.74 | 2.741 | 1.267 | 79.59 | 29.3 |
| 6.3 | 7.61 | 3.95 | 4.47 | -0.10 | -0.86 | -0.12 | 10.44 | 6.97 | 4.55 | 0.16 | -0.30 | 0.92 | 2.684 | 1.363 | 87.06 | 29.7 |
| 6.4 | 5.84 | 3.48 | 4.43 | -0.16 | -0.89 | -0.54 | 11.71 | 6.77 | 4.82 | 0.27 | -0.43 | 0.66 | 2.608 | 1.489 | 96.59 | 30.7 |
| 6.5 | 3.86 | 3.22 | 4.20 | -0.25 | -0.81 | -0.53 | 12.17 | 6.50 | 5.14 | 0.38 | -0.70 | 0.10 | 2.505 | 1.585 | 104.39 | 31.3 |
| 6.6 | 1.42 | 2.90 | 3.70 | -0.60 | -0.53 | -0.02 | 12.09 | 6.54 | 5.38 | 0.48 | -0.85 | -0.15 | 2.357 | 1.698 | 113.58 | 32.4 |
| 6.7 | -0.45 | 2.52 | 3.31 | -0.96 | -0.31 | 0.31 | 10.39 | 6.48 | 5.36 | 0.17 | -0.74 | 0.16 | 2.170 | 1.708 | 115.96 | 32.7 |
| 6.8 | -0.82 | 2.25 | 2.91 | -1.00 | -0.36 | 0.27 | 8.94 | 6.24 | 5.41 | -0.34 | -0.74 | 0.42 | 2.057 | 1.669 | 115.01 | 32.3 |
| 6.9 | -1.11 | 2.23 | 2.48 | -0.64 | -0.18 | 0.17 | 8.10 | 6.71 | 5.29 | -0.59 | -0.89 | 0.56 | 2.001 | 1.674 | 117.10 | 32.4 |
| 7.0 | -1.51 | 0.98 | 2.22 | -0.52 | 0.00 | 0.00 | 7.25 | 7.19 | 5.10 | -0.56 | -0.82 | 0.58 | 1.884 | 1.729 | 122.64 | 33.6 |
| 7.1 | -1.56 | -0.33 | 1.97 | -0.46 | 0.09 | -0.04 | 6.35 | 6.31 | 5.05 | -0.66 | -0.71 | 0.53 | 1.722 | 1.714 | 123.36 | 33.9 |
| 7.2 | -1.46 | -0.54 | 1.74 | -0.34 | 0.09 | -0.07 | 5.70 | 5.17 | 4.90 | -0.78 | -0.73 | 0.48 | 1.608 | 1.635 | 119.31 | 32.8 |
| 7.3 | -1.45 | -0.60 | 1.53 | -0.15 | 0.27 | 0.01 | 5.28 | 4.60 | 4.94 | -0.86 | -0.76 | 0.52 | 1.544 | 1.600 | 118.38 | 32.3 |
| 7.4 | -1.61 | -0.62 | 1.02 | 0.08 | 0.41 | -0.15 | 4.64 | 3.86 | 5.03 | -0.84 | -0.55 | 0.64 | 1.436 | 1.570 | 117.79 | 32.2 |
| 7.5 | -1.22 | -0.31 | 0.21 | 0.17 | 0.23 | -0.21 | 3.83 | 3.39 | 4.62 | -0.70 | -0.44 | 0.52 | 1.328 | 1.485 | 112.87 | 30.2 |
| 7.6 | -0.68 | -0.23 | -0.01 | 0.18 | 0.25 | -0.23 | 3.74 | 3.16 | 3.81 | -0.73 | -0.68 | 0.61 | 1.280 | 1.395 | 107.46 | 27.8 |
| 7.7 | -0.63 | -0.16 | -0.09 | 0.32 | 0.57 | -0.45 | 3.71 | 2.81 | 3.27 | -0.76 | -0.64 | 0.57 | 1.222 | 1.336 | 104.23 | 26.2 |
| 7.8 | -0.54 | -0.07 | -0.01 | 0.52 | 0.68 | -0.53 | 3.48 | 2.49 | 2.58 | -0.76 | -0.39 | 0.37 | 1.151 | 1.237 | 97.80 | 24.1 |
| 7.9 | -0.31 | 0.05 | 0.38 | 0.73 | 0.59 | -0.51 | 3.49 | 2.10 | 2.09 | -0.55 | -0.18 | 0.24 | 1.141 | 1.123 | 89.93 | 21.3 |
| 8.0 | -0.55 | 0.33 | 0.75 | 0.71 | 0.46 | -0.48 | 3.53 | 1.68 | 1.85 | -0.33 | -0.19 | 0.09 | 1.126 | 1.044 | 84.64 | 19.3 |
| 8.1 | -0.64 | 0.79 | 1.14 | 0.65 | 0.49 | -0.37 | 3.31 | 1.42 | 1.66 | -0.26 | -0.24 | 0.03 | 1.141 | 0.934 | 76.67 | 16.8 |
| 8.2 | -0.93 | 1.27 | 1.56 | 0.66 | 0.56 | -0.39 | 3.04 | 1.38 | 1.72 | -0.21 | -0.21 | 0.02 | 1.177 | 0.869 | 72.21 | 17.1 |
| 8.3 | -0.95 | 1.62 | 1.74 | 0.65 | 0.62 | -0.41 | 2.38 | 1.51 | 1.88 | -0.15 | -0.13 | -0.17 | 1.202 | 0.800 | 67.28 | 18.0 |
| 8.4 | -0.52 | 1.86 | 1.81 | 0.67 | 0.63 | -0.22 | 1.87 | 1.64 | 2.01 | -0.14 | -0.02 | -0.37 | 1.258 | 0.731 | 62.22 | 17.1 |
| 8.5 | -0.06 | 2.07 | 1.79 | 0.71 | 0.58 | 0.04 | 1.82 | 1.83 | 2.03 | -0.10 | 0.07 | -0.40 | 1.333 | 0.712 | 61.30 | 15.4 |
| 8.6 | 0.09 | 2.18 | 1.81 | 0.76 | 0.47 | 0.23 | 1.79 | 2.01 | 1.91 | -0.07 | 0.06 | -0.36 | 1.360 | 0.700 | 61.00 | 14.6 |
| 8.7 | 0.37 | 2.25 | 2.06 | 0.86 | 0.53 | 0.44 | 1.64 | 2.29 | 1.80 | -0.02 | -0.02 | -0.31 | 1.419 | 0.674 | 59.40 | 13.9 |
| 8.8 | 0.69 | 2.04 | 2.32 | 0.97 | 0.63 | 0.60 | 1.73 | 2.43 | 1.94 | 0.12 | 0.05 | -0.14 | 1.470 | 0.691 | 61.60 | 13.9 |
| 8.9 | 0.83 | 1.96 | 2.41 | 0.98 | 0.61 | 0.69 | 1.84 | 2.26 | 2.06 | 0.25 | 0.07 | -0.09 | 1.487 | 0.691 | 62.29 | 13.7 |
| 9.0 | 1.00 | 2.29 | 2.71 | 1.11 | 0.82 | 1.06 | 1.93 | 1.96 | 2.09 | 0.30 | -0.05 | -0.09 | 1.553 | 0.642 | 58.53 | 13.7 |
| 9.1 | 1.16 | 3.29 | 3.20 | 1.47 | 1.31 | 1.75 | 2.16 | 2.18 | 2.56 | 0.54 | 0.19 | 0.32 | 1.730 | 0.666 | 61.39 | 15.6 |
| 9.2 | 1.24 | 4.09 | 3.38 | 1.85 | 1.64 | 2.27 | 2.58 | 4.05 | 3.75 | 1.54 | 1.12 | 1.86 | 1.926 | 0.898 | 83.77 | 18.9 |
| 9.3 | 0.52 | 1.69 | 1.69 | 0.51 | 0.51 | 0.31 | 3.30 | 6.50 | 5.23 | 3.04 | 2.38 | 3.86 | 1.799 | 1.393 | 131.29 | 22.2 |
| 9.4 | -0.65 | -1.42 | -0.39 | -1.38 | -1.04 | -2.15 | 2.50 | 4.55 | 3.75 | 2.03 | 1.53 | 2.30 | 1.198 | 1.502 | 143.15 | 25.0 |
| 9.5 | -0.38 | -0.97 | 0.01 | -1.25 | -0.87 | -1.76 | 1.38 | 2.20 | 2.12 | 0.73 | 0.48 | 0.62 | 0.868 | 1.094 | 105.34 | 23.4 |
| 9.6 | 0.24 | -0.03 | 0.66 | -0.83 | -0.52 | -1.15 | 1.07 | 1.67 | 1.75 | 0.39 | 0.28 | 0.29 | 0.952 | 0.785 | 76.42 | 17.4 |
| 9.7 | 0.57 | 0.31 | 0.99 | -0.65 | -0.41 | -0.90 | 1.07 | 1.50 | 1.60 | 0.27 | 0.21 | 0.21 | 1.037 | 0.670 | 65.90 | 13.9 |
| 9.8 | 0.77 | 0.65 | 1.23 | -0.50 | -0.30 | -0.76 | 1.05 | 1.29 | 1.52 | 0.20 | 0.14 | 0.19 | 1.105 | 0.583 | 57.87 | 10.6 |
| 9.9 | 0.92 | 0.91 | 1.44 | -0.43 | -0.22 | -0.70 | 0.99 | 1.22 | 1.45 | 0.19 | 0.14 | 0.15 | 1.168 | 0.522 | 52.38 | 8.6 |
| 10.0 | 1.13 | 1.11 | 1.59 | -0.41 | -0.21 | -0.62 | 0.89 | 1.11 | 1.44 | 0.15 | 0.17 | 0.09 | 1.223 | 0.469 | 47.56 | 7.1 |
| 10.1 | 1.40 | 1.36 | 1.74 | -0.35 | -0.22 | -0.53 | 0.87 | 1.00 | 1.36 | 0.09 | 0.12 | 0.08 | 1.294 | 0.417 | 42.66 | 5.8 |
| 10.2 | 1.65 | 1.63 | 1.94 | -0.29 | -0.16 | -0.52 | 0.92 | 0.96 | 1.33 | 0.08 | 0.09 | 0.08 | 1.375 | 0.390 | 40.34 | 5.7 |
| 10.3 | 1.92 | 1.89 | 2.14 | -0.25 | -0.16 | -0.48 | 1.05 | 0.97 | 1.32 | 0.06 | 0.10 | 0.02 | 1.459 | 0.381 | 39.82 | 6.1 |
| 10.4 | 2.02 | 2.15 | 2.38 | -0.20 | -0.16 | -0.39 | 1.31 | 1.03 | 1.37 | 0.07 | 0.06 | 0.03 | 1.531 | 0.403 | 42.50 | 6.9 |
| 10.5 | 2.02 | 2.38 | 2.59 | -0.18 | -0.12 | -0.37 | 1.39 | 1.14 | 1.52 | 0.10 | 0.04 | 0.08 | 1.585 | 0.426 | 45.33 | 7.8 |
| 10.6 | 2.04 | 2.57 | 2.70 | -0.19 | -0.08 | -0.42 | 1.46 | 1.30 | 1.70 | 0.11 | 0.04 | 0.09 | 1.627 | 0.457 | 49.06 | 8.6 |
| 10.7 | 2.11 | 2.70 | 2.75 | -0.19 | -0.04 | -0.44 | 1.41 | 1.47 | 1.82 | 0.10 | 0.05 | 0.03 | 1.657 | 0.472 | 51.23 | 9.1 |
| 10.8 | 2.34 | 2.81 | 2.88 | -0.19 | -0.02 | -0.39 | 1.43 | 1.57 | 1.89 | 0.07 | 0.09 | -0.03 | 1.704 | 0.478 | 52.37 | 9.6 |
| 10.9 | 2.60 | 3.01 | 3.03 | -0.14 | -0.04 | -0.33 | 1.59 | 1.73 | 2.08 | 0.06 | 0.11 | -0.03 | 1.771 | 0.508 | 56.11 | 10.7 |
| 11.0 | 2.76 | 3.14 | 3.11 | -0.13 | -0.04 | -0.29 | 1.92 | 1.99 | 2.32 | 0.11 | 0.10 | -0.01 | 1.824 | 0.570 | 63.53 | 12.1 |
| 11.1 | 2.71 | 3.17 | 3.11 | -0.16 | -0.04 | -0.31 | 2.21 | 2.26 | 2.61 | 0.11 | 0.13 | 0.01 | 1.846 | 0.640 | 72.02 | 13.3 |
| 11.2 | 2.70 | 3.19 | 2.98 | -0.17 | -0.07 | -0.31 | 2.41 | 2.47 | 2.80 | 0.12 | 0.12 | -0.03 | 1.854 | 0.692 | 78.51 | 14.1 |
| 11.3 | 2.66 | 3.22 | 2.92 | -0.19 | -0.03 | -0.29 | 2.74 | 2.75 | 2.89 | 0.09 | 0.11 | -0.08 | 1.868 | 0.748 | 85.63 | 15.0 |
| 11.4 | 2.35 | 3.13 | 2.96 | -0.17 | -0.04 | -0.21 | 3.04 | 3.07 | 3.01 | 0.08 | 0.17 | -0.12 | 1.865 | 0.816 | 94.25 | 16.0 |
| 11.5 | 1.97 | 2.95 | 2.96 | -0.16 | -0.11 | -0.11 | 2.95 | 3.31 | 3.30 | 0.09 | 0.16 | -0.09 | 1.838 | 0.867 | 101.06 | 16.6 |
| 11.6 | 1.93 | 2.76 | 2.81 | -0.21 | -0.11 | -0.06 | 2.75 | 3.50 | 3.58 | 0.13 | 0.11 | -0.01 | 1.819 | 0.900 | 105.85 | 16.9 |
| 11.7 | 2.07 | 2.58 | 2.55 | -0.29 | -0.10 | -0.05 | 2.71 | 3.63 | 3.81 | 0.06 | 0.11 | 0.05 | 1.809 | 0.935 | 110.90 | 17.4 |
| 11.8 | 2.13 | 2.36 | 2.23 | -0.27 | -0.07 | -0.04 | 2.90 | 3.82 | 3.92 | -0.08 | 0.11 | 0.12 | 1.794 | 0.989 | 118.28 | 18.2 |
| 11.9 | 2.06 | 2.00 | 1.89 | -0.13 | -0.10 | -0.07 | 3.00 | 3.86 | 3.83 | -0.11 | 0.15 | 0.23 | 1.741 | 1.023 | 123.36 | 18.6 |
| 12.0 | 2.06 | 1.79 | 1.86 | -0.06 | -0.13 | -0.21 | 3.15 | 3.67 | 3.67 | -0.05 | 0.13 | 0.27 | 1.716 | 1.019 | 124.00 | 18.5 |
| 12.1 | 1.96 | 1.81 | 1.81 | -0.06 | -0.16 | -0.28 | 3.28 | 3.63 | 3.77 | 0.02 | 0.11 | 0.21 | 1.714 | 1.039 | 127.41 | 18.9 |
| 12.5 | 0.76 | 1.41 | 1.50 | -0.15 | 0.01 | -0.29 | 3.39 | 3.62 | 3.69 | 0.04 | 0.08 | 0.11 | 1.580 | 1.128 | 142.94 | 20.5 |
| 13.0 | 0.71 | 0.73 | 0.66 | -0.02 | -0.23 | -0.31 | 3.40 | 3.74 | 3.79 | 0.13 | 0.16 | 0.01 | 1.485 | 1.228 | 161.78 | 22.8 |
| 13.5 | 0.23 | 0.31 | 0.16 | -0.18 | -0.16 | -0.32 | 2.98 | 3.48 | 3.43 | 0.07 | -0.09 | 0.03 | 1.329 | 1.240 | 169.70 | 23.7 |
| 14.0 | 0.18 | 0.06 | -0.11 | -0.16 | -0.06 | -0.29 | 2.62 | 3.09 | 2.88 | 0.01 | -0.05 | -0.09 | 1.205 | 1.187 | 168.40 | 23.3 |
| 14.5 | -0.10 | -0.15 | -0.17 | -0.25 | -0.02 | -0.27 | 2.67 | 2.99 | 2.72 | -0.03 | -0.04 | -0.14 | 1.152 | 1.212 | 178.13 | 24.7 |
| 15.0 | -0.04 | -0.45 | -0.27 | -0.15 | -0.13 | -0.09 | 2.35 | 2.81 | 2.34 | -0.06 | -0.07 | 0.03 | 1.063 | 1.175 | 178.63 | 24.6 |
| 15.5 | -0.38 | -0.82 | -0.49 | -0.11 | -0.01 | -0.18 | 2.28 | 2.07 | 2.14 | -0.08 | -0.08 | -0.14 | 0.915 | 1.183 | 185.78 | 28.2 |
| 16.0 | -0.47 | -0.70 | -0.57 | -0.03 | -0.03 | -0.14 | 1.82 | 1.64 | 1.85 | -0.11 | -0.03 | -0.18 | 0.801 | 1.105 | 179.13 | 28.7 |
| 16.5 | -0.31 | -0.53 | -0.43 | -0.06 | -0.03 | -0.13 | 1.53 | 1.52 | 1.57 | -0.09 | -0.03 | -0.16 | 0.766 | 1.005 | 168.15 | 26.2 |
| 17.0 | -0.24 | -0.46 | -0.35 | -0.03 | -0.07 | -0.08 | 1.47 | 1.32 | 1.45 | -0.07 | -0.02 | -0.17 | 0.743 | 0.949 | 163.53 | 25.0 |
| 17.5 | -0.24 | -0.39 | -0.27 | -0.03 | -0.06 | -0.05 | 1.40 | 1.18 | 1.31 | -0.12 | -0.09 | -0.17 | 0.719 | 0.902 | 159.99 | 24.4 |
| 18.0 | -0.35 | -0.29 | -0.32 | 0.00 | 0.01 | -0.04 | 1.30 | 1.07 | 1.20 | -0.10 | -0.10 | -0.15 | 0.676 | 0.880 | 160.49 | 24.9 |
| 18.5 | -0.30 | -0.24 | -0.27 | 0.04 | 0.02 | -0.02 | 1.10 | 1.01 | 1.07 | -0.09 | -0.07 | -0.12 | 0.641 | 0.826 | 154.82 | 24.2 |
| 19.0 | -0.28 | -0.23 | -0.27 | 0.03 | 0.00 | 0.02 | 0.94 | 0.89 | 0.95 | -0.08 | -0.03 | -0.11 | 0.592 | 0.780 | 150.20 | 24.8 |
| 19.5 | -0.22 | -0.16 | -0.15 | 0.03 | 0.03 | 0.01 | 0.83 | 0.84 | 0.85 | -0.05 | -0.04 | -0.12 | 0.584 | 0.719 | 142.16 | 23.0 |
| 20.0 | -0.14 | -0.13 | -0.13 | 0.05 | 0.03 | 0.04 | 0.77 | 0.73 | 0.80 | -0.03 | -0.04 | -0.08 | 0.567 | 0.675 | 136.92 | 22.1 |
| 20.5 | -0.08 | -0.11 | -0.12 | 0.03 | 0.04 | 0.03 | 0.75 | 0.67 | 0.71 | -0.02 | -0.02 | -0.06 | 0.556 | 0.639 | 132.72 | 21.4 |
| 21.0 | -0.15 | -0.04 | -0.07 | 0.03 | 0.02 | 0.03 | 0.66 | 0.58 | 0.62 | -0.03 | -0.02 | -0.05 | 0.520 | 0.598 | 127.23 | 21.9 |
| 21.5 | -0.11 | 0.00 | -0.03 | 0.03 | 0.02 | 0.01 | 0.54 | 0.54 | 0.57 | -0.01 | -0.01 | -0.04 | 0.504 | 0.545 | 118.82 | 21.3 |
| 22.0 | -0.01 | 0.05 | 0.02 | 0.02 | 0.03 | 0.03 | 0.46 | 0.49 | 0.52 | -0.01 | -0.01 | -0.03 | 0.503 | 0.485 | 108.16 | 19.4 |
| 22.5 | 0.05 | 0.09 | 0.07 | 0.03 | 0.03 | 0.03 | 0.43 | 0.45 | 0.45 | -0.01 | -0.01 | -0.03 | 0.509 | 0.435 | 99.30 | 17.5 |
| 23.0 | 0.09 | 0.15 | 0.12 | 0.04 | 0.03 | 0.01 | 0.39 | 0.42 | 0.42 | 0.01 | 0.00 | -0.03 | 0.524 | 0.393 | 91.62 | 15.6 |
| 23.5 | 0.13 | 0.16 | 0.15 | 0.02 | 0.01 | 0.02 | 0.34 | 0.39 | 0.40 | 0.01 | 0.01 | -0.04 | 0.524 | 0.360 | 85.84 | 14.6 |
| 24.0 | 0.17 | 0.19 | 0.18 | 0.02 | 0.01 | 0.03 | 0.32 | 0.35 | 0.36 | 0.00 | 0.00 | -0.02 | 0.533 | 0.323 | 78.48 | 13.2 |
| 24.5 | 0.21 | 0.23 | 0.22 | 0.02 | 0.01 | 0.03 | 0.29 | 0.33 | 0.31 | 0.00 | 0.00 | -0.02 | 0.546 | 0.286 | 71.10 | 11.7 |
| 25.0 | 0.24 | 0.26 | 0.25 | 0.02 | 0.02 | 0.02 | 0.25 | 0.29 | 0.30 | 0.00 | 0.00 | -0.02 | 0.560 | 0.249 | 63.09 | 10.3 |

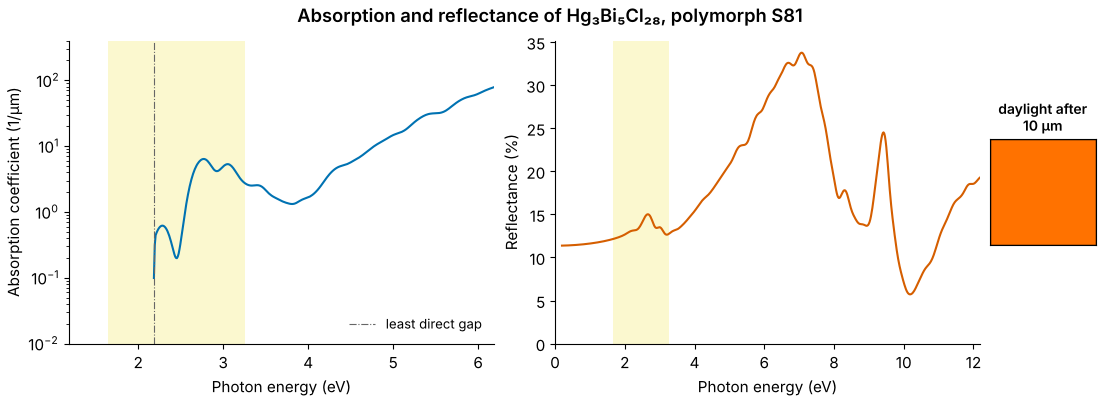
The absorption coefficient of the mean permittivity (left), and the reflectance face on as a mean over polarisations, smoothed by 0.05 eV (middle), moved up by 1.01 eV to HSE06's gap. Yellow marks the visible range. The square is the colour of daylight after 10 µm of the crystal, with no loss to reflection.

Daylight that has passed 10 µm of the crystal has the CIELAB coordinates L* 70, a* 61, b* 113, which is orange. With no shift it has L* 0, a* 0, b* 0, which is black. Daylight and the eye are the CIE's standards, D65 and the observer of 1931.

These are the most prominent peaks of the mean ε₂ between bands below 12 eV, after smoothing by 0.1 eV. The shares are those of the transitions within 0.25 eV of each, by the shells on which they start and end.

| Energy (eV) | ε₂ | Largest shares |
| --- | --- | --- |
| 2.78 | 0.80 | Cl p → Cl p 79% and Hg d → Cl p 9% |
| 6.52 | 7.85 | Cl p → Bi p 47% and Cl p → Cl p 27% |
| 9.30 | 3.95 | Cl p → Cl p 33%, Cl p → Hg p 20% and Cl p → Bi p 12% |

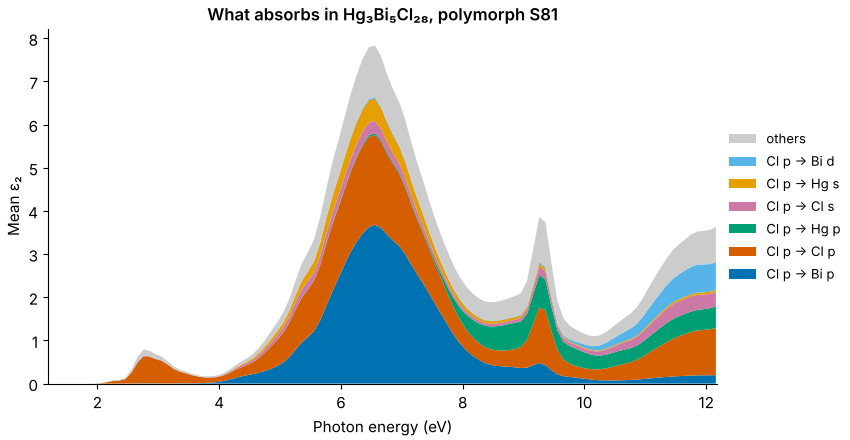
The mean ε₂, moved up by 1.01 eV to HSE06's gap, smoothed by 0.1 eV and split by the shells on which its transitions start and end. The shares are those at the coarser mesh's points, by the states' weights in the atoms' spheres.

#### Energy loss and films

A fast electron loses energy in proportion to −Im(1/ε), which peaks at a plasmon, where ε₁ passes through zero. A peak at which ε₁ stays far from zero comes from transitions between bands, and the main plasmon can lie above the range shown. Local fields, which are left out, move such peaks, and transitions above 30 eV count here only by their static part. The curve is highest near the end of its range, and isn't reliable there, since local fields can damp such a rise strongly and the calculated bands are running out.

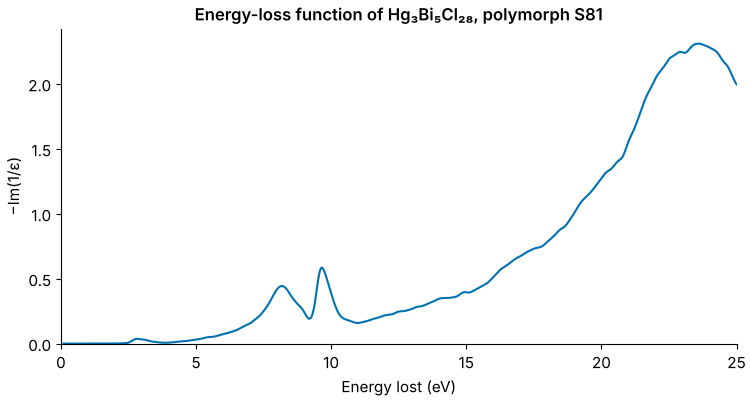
The loss function of the mean permittivity, as fast electrons would see it at small angles, moved up by 1.01 eV to HSE06's gap, smoothed by 0.1 eV.

| Peak (eV) | −Im(1/ε) | ε₁ there | ε₂ there |
| --- | --- | --- | --- |
| 8.18 | 0.44 | 0.60 | 2.06 |
| 9.66 | 0.58 | 0.52 | 1.44 |
| 23.58 | 2.31 | 0.15 | 0.37 |

A free-standing film of thickness d passes the share |(1 − r²) e^(iδ) / (1 − r² e^(2iδ))|² of the light, with r = (√ε − 1)/(√ε + 1) and δ = 2π √ε d/λ. The table gives it in %, for the mean permittivity.

| Wavelength (nm) | 50 nm | 200 nm | 1000 nm |
| --- | --- | --- | --- |
| 193 | 0.5 | 0.0 | 0.0 |
| 248 | 36.3 | 3.4 | 0.0 |
| 355 | 56.7 | 42.2 | 8.7 |
| 405 | 49.0 | 28.4 | 0.4 |
| 486 | 53.2 | 68.8 | 26.0 |
| 589 | 63.9 | 60.0 | 77.5 |
| 656 | 68.3 | 72.4 | 63.7 |
| 1064 | 83.7 | 78.9 | 87.7 |
| 1550 | 91.4 | 63.0 | 66.1 |
| 2500 | 96.4 | 70.3 | 66.4 |

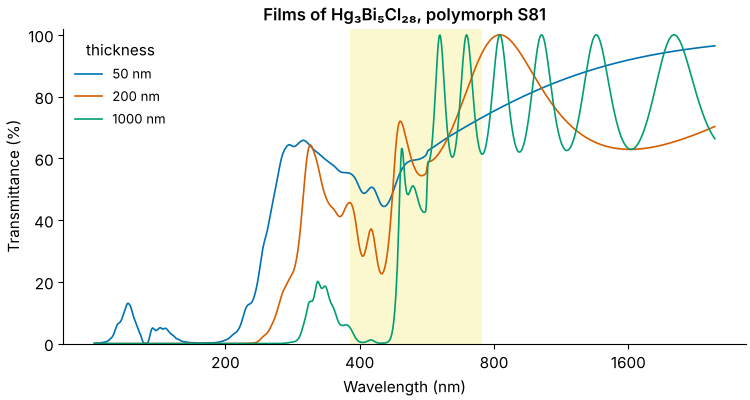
The transmittance of free-standing films of fine grains, with their interference fringes, moved up by 1.01 eV to HSE06's gap. Yellow marks the visible range.

#### Refractive index

Under the gap the principal indices are the roots of the tensor's eigenvalues, and the birefringence is the greatest less the least. The lattice's part, which lowers the index in the infrared, is left out.

| Wavelength (nm) | Least | Middle | Greatest | Mean | Birefringence |
| --- | --- | --- | --- | --- | --- |
| 656 | 1.950 | 2.073 | 2.248 | 2.090 | 0.298 |
| 1064 | 1.920 | 2.038 | 2.164 | 2.040 | 0.243 |
| 1550 | 1.912 | 2.027 | 2.144 | 2.028 | 0.232 |
| 2500 | 1.907 | 2.022 | 2.134 | 2.021 | 0.226 |
| 5000 | 1.905 | 2.019 | 2.129 | 2.018 | 0.224 |

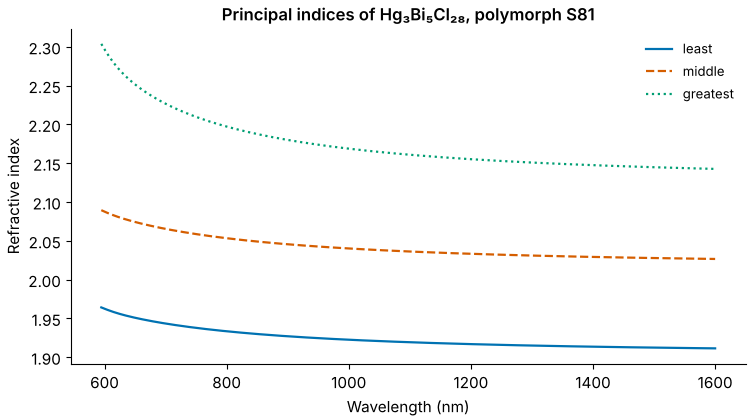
The three principal refractive indices where the crystal doesn't absorb by direct transitions, moved up by 1.01 eV to HSE06's gap. The lattice's part is left out.

Up to 1.64 eV the mean permittivity fits Sellmeier's form n² = 3.0259 + 1.0506 λ²/(λ² − 0.09558), with λ in µm, and misses by 1.5e-04 as a root mean square. From it come the group index, n − λ dn/dλ, and the dispersion of the group velocity, λ³/(2πc²) d²n/dλ². The lattice's part, which turns the dispersion negative in the infrared, is left out.

| Wavelength (nm) | Index | Group index | Dispersion (fs²/mm) |
| --- | --- | --- | --- |
| 1064 | 2.043 | 2.095 | 326 |
| 1550 | 2.030 | 2.052 | 193 |
| 2500 | 2.023 | 2.031 | 111 |

#### As a solar absorber

A film of thickness d with a mirror behind it absorbs the share 1 − exp(−2αd) of each energy in the standard spectrum AM1.5G (ASTM G173, 1000 W/m²), which gives its short-circuit current J. Its dark current is taken as the emission of a perfect absorber with its gap of 2.1847 eV, without spin–orbit coupling, at 300 K: J₀ = 2πq (kT)³ (x² + 2x + 2) exp(−x)/(h³c²) = 3.98e-31 mA/cm², with q the electron's charge and x the gap over kT. So a weak edge lowers the current, and isn't allowed to raise the open-circuit voltage, V = kT ln(J/J₀ + 1)/q. The efficiency is the greatest power on the diode's curve, J × V × the fill factor, over the sunlight's. All the sunlight above the gap would give 10.9 mA/cm² and 18.9%, which is Shockley and Queisser's limit. Defects, reflection and transport are left out.

| Thickness (nm) | J (mA/cm²) | Share of the light above the gap (%) | V (V) | Fill factor | Efficiency (%) |
| --- | --- | --- | --- | --- | --- |
| 50 | 2.04 | 19 | 1.828 | 0.927 | 3.5 |
| 100 | 3.42 | 31 | 1.841 | 0.927 | 5.8 |
| 200 | 5.09 | 47 | 1.852 | 0.927 | 8.7 |
| 500 | 7.16 | 66 | 1.861 | 0.928 | 12.3 |
| 1000 | 8.57 | 79 | 1.865 | 0.928 | 14.8 |
| 2000 | 9.81 | 90 | 1.869 | 0.928 | 17.0 |
| 5000 | 10.71 | 98 | 1.871 | 0.928 | 18.6 |

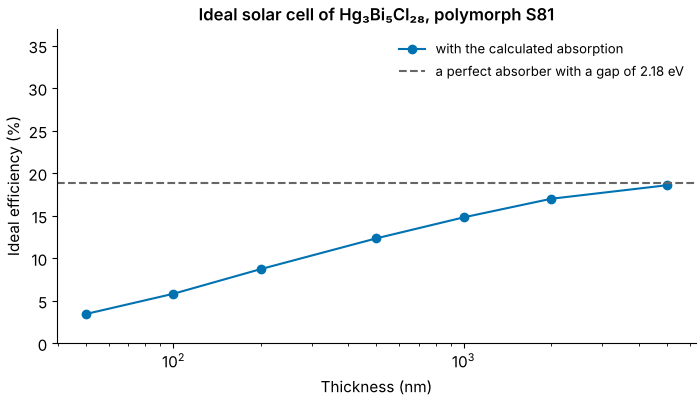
An ideal solar cell's efficiency against the film's thickness, with two passes of the light and a perfect absorber's dark current.

#### Error bars

Each value was found again from the coarser mesh's spectrum, and with the gap raised by its own error bar. Its error bar is the root of the sum of the two changes' squares. That covers the sampling of the Brillouin zone alone. The last column has each value with r²SCAN+rVV10's own gap, and so shows how much it hangs on the functional. Neither covers excitons, local fields or the lattice's motion.

|  | Finer mesh | Coarser mesh | Gap raised by its error bar | ± | With no shift |
| --- | --- | --- | --- | --- | --- |
| Mean electronic permittivity after the shift | 4.076 | 4.099 | 4.074 | 0.023 | 4.570 |
| Least principal permittivity | 3.628 | 3.640 | 3.626 | 0.012 | 3.989 |
| Greatest principal permittivity | 4.528 | 4.555 | 4.525 | 0.027 | 5.196 |
| Mean index at 1064 nm | 2.0405 | 2.0465 | 2.0399 | 0.0060 | – |
| Birefringence at 1064 nm without local fields | 0.2431 | 0.2462 | 0.2428 | 0.0031 | – |
| Energy at which absorption first reaches 1 per µm (eV) | 2.550 | 2.545 | 2.555 | 0.008 | 1.572 |
| Absorption 0.5 eV above the least direct gap (1/µm) | 5.02 | 4.87 | 5.03 | 0.15 | 3.07 |
| Absorption 1 eV above the least direct gap (1/µm) | 3.43 | 2.81 | 3.44 | 0.62 | 2.28 |
| Ideal solar efficiency of a 500 nm film (%) | 12.35 | 12.36 | 12.30 | 0.05 | 21.19 |
| Ideal solar efficiency of a 2 µm film (%) | 17.00 | 17.05 | 16.95 | 0.08 | 28.76 |
| Solar limit of a perfect absorber with the same gap (%) | 18.90 | 18.90 | 18.80 | 0.10 | 33.44 |
| Reflectance at 589 nm (%) | 12.92 | 13.03 | 12.90 | 0.11 | 13.65 |

The error bar of HSE06's gaps is the 0.0049 eV between its two meshes, and covers the mesh alone.

#### Limits

The shift rests on HSE06. Another hybrid can give another gap, which the error bars don't cover.

Local fields differ between the axes, so they can change the birefringence by far more than its error bar here. A self-consistent response to a field includes them, and this spectrum doesn't.

Gaussians at a few k-points give the absorption just above the edge as separate bumps, and what they spill under the least direct gap is cut from ε₂ but kept in ε₁. So the onset and any thin film's efficiency are rough.

Transitions within an open shell (d–d or f–f), which are weak but can set a crystal's colour, aren't described by independent electrons. Nor are the multiplets and the pull of a hole left in such a shell, so an edge that starts on one is rough.





Further known sources of error: the limited number of empty bands.

## Carrier masses of Hg3Bi5Cl28 (S81)

The bands are VASP's, in r²SCAN, with a Hubbard U where the polymorph has one.

The values are those of state S81, which stands for the polymorph.

### The bands

The cell, in Å, is the one relaxed in r²SCAN+rVV10, with 36 atoms. Tensors below are in its Cartesian frame, directions in square brackets are the nearest short multiples of its vectors, within 8°, and k-points are fractions of its reciprocal vectors.

```
    7.9467     0.0066    -0.0599
   -3.9537     8.7882     0.0326
   -1.3494    -1.5365    14.2495
```

The density was found in r²SCAN without spin–orbit coupling, in VASP, with plane waves to 500 eV on a 4×3×2 mesh. rVV10, which serves the forces, is left out. No Hubbard term is added. No atom of the relaxed cell has over 0.4 μB. This run started from those small moments, and the cell ended with 1.0 μB. That state is kept at every temperature. That parts the two spins' edges by 1 meV for holes and over 1.2 eV for electrons. Once heat disorders the moments both spins would count alike, which can double a band's effective density of states and add up to (k/e) ln 2 to the size of its Seebeck coefficient.

VASP printed these iterations, with the energy, its change and the residuals:

```
       N       E                     dE             d eps       ncg     rms          rms(c)
DAV:   1     0.484521696500E+04    0.48452E+04   -0.15811E+05 13050   0.187E+03
DAV:   2     0.569035935701E+03   -0.42762E+04   -0.40654E+04 11910   0.631E+02
DAV:   3    -0.566250782610E+03   -0.11353E+04   -0.10663E+04 17630   0.356E+02
DAV:   4    -0.732998871004E+03   -0.16675E+03   -0.16135E+03 20050   0.153E+02
DAV:   5    -0.741877112688E+03   -0.88782E+01   -0.86654E+01 19860   0.459E+01
DAV:   6    -0.742256565701E+03   -0.37945E+00   -0.37700E+00 18790   0.750E+00    0.492E+01
DAV:   7    -0.640264165646E+03    0.10199E+03   -0.22501E+01 16560   0.382E+01    0.381E+01
DAV:   8    -0.637441461623E+03    0.28227E+01   -0.17221E+01 19950   0.164E+01    0.202E+01
DAV:   9    -0.639074837948E+03   -0.16334E+01   -0.60941E+00 18350   0.691E+00    0.955E+00
DAV:  10    -0.637727337224E+03    0.13475E+01   -0.24815E+00 19410   0.839E+00    0.265E+00
DAV:  11    -0.637670655678E+03    0.56682E-01   -0.10551E+00 17490   0.247E+00    0.936E-01
DAV:  12    -0.637672806350E+03   -0.21507E-02   -0.54774E-02 17730   0.982E-01    0.762E-01
DAV:  13    -0.637671115346E+03    0.16910E-02   -0.67790E-03 16290   0.336E-01    0.536E-01
DAV:  14    -0.637668177125E+03    0.29382E-02   -0.86629E-03 17010   0.555E-01    0.197E-01
DAV:  15    -0.637668061276E+03    0.11585E-03   -0.53087E-03 15350   0.218E-01    0.138E-01
DAV:  16    -0.637667549157E+03    0.51212E-03   -0.53927E-04 13890   0.101E-01    0.107E-01
DAV:  17    -0.637666717309E+03    0.83185E-03   -0.66905E-04 13520   0.147E-01    0.845E-02
DAV:  18    -0.637666394252E+03    0.32306E-03   -0.12225E-03 14290   0.135E-01    0.782E-02
DAV:  19    -0.637666382714E+03    0.11538E-04   -0.81894E-04 12730   0.799E-02    0.522E-02
DAV:  20    -0.637666366735E+03    0.15980E-04   -0.70967E-05  7340   0.373E-02    0.475E-02
DAV:  21    -0.637666348811E+03    0.17924E-04   -0.35434E-05  7000   0.482E-02    0.300E-02
DAV:  22    -0.637666334638E+03    0.14173E-04   -0.55290E-05  7120   0.359E-02    0.211E-02
DAV:  23    -0.637666332940E+03    0.16978E-05   -0.43613E-05  7000   0.380E-02
   1 F= -.63766633E+03 E0= -.63766633E+03  d E =-.462725E-18  mag=     1.0000
```

Transport needs the bands' slopes within a few kT of each edge, which a uniform mesh smooths over where a valley is narrow. So the levels were found on a 6×6×4 mesh. No band bends sharply enough near an edge to need a finer spacing there. The mesh has 76 distinct k-points. 45 valence and 1 conduction levels come within 1.2 eV of the edges, and BoltzTraP2 fitted each by a Fourier series that reaches 105 Å in real space. The density, the levels and the fit took 2092 s on 60 CPUs (AMD EPYC).

These are the levels in eV that VASP returned at those k-points, beginning with the nearest to either edge. V1 is the highest valence level and C1 the lowest conduction level.

| k | V3 | V2 | V1 | C1 |
| --- | --- | --- | --- | --- |
| (0, 0, 0) | 0.6753 | 0.7347 | 0.7424 | 1.9248 |
| (0, 0.5, 0) | 0.6756 | 0.7095 | 0.7108 | 1.9250 |
| (0, 0.167, 0) | 0.6745 | 0.7315 | 0.7317 | 1.9252 |
| (0, 0.333, −0.25) | 0.6725 | 0.7175 | 0.7210 | 1.9252 |
| (0, 0.333, 0) | 0.6745 | 0.7161 | 0.7182 | 1.9253 |
| (0, 0.5, 0.25) | 0.6741 | 0.7120 | 0.7124 | 1.9253 |
| (0, 0.5, 0.5) | 0.6726 | 0.7132 | 0.7152 | 1.9256 |
| (0, 0.167, −0.25) | 0.6760 | 0.7301 | 0.7318 | 1.9257 |
| (0.167, 0, −0.25) | 0.6779 | 0.7381 | 0.7414 | 1.9343 |
| (0, 0.333, 0.25) | 0.6766 | 0.7160 | 0.7164 | 1.9263 |
| (0, 0.333, 0.5) | 0.6746 | 0.7174 | 0.7192 | 1.9263 |
| (0.167, 0, 0) | 0.6811 | 0.7395 | 0.7413 | 1.9356 |
| (0, 0, 0.25) | 0.6780 | 0.7343 | 0.7411 | 1.9270 |
| (0.333, 0, 0) | 0.6897 | 0.7396 | 0.7410 | 1.9532 |
| (0.333, 0, −0.25) | 0.6903 | 0.7395 | 0.7408 | 1.9537 |
| (0, 0.167, 0.25) | 0.6788 | 0.7300 | 0.7305 | 1.9275 |
| (0.167, 0, 0.5) | 0.6781 | 0.7371 | 0.7398 | 1.9359 |
| (0, 0, 0.5) | 0.6804 | 0.7341 | 0.7397 | 1.9292 |
| (0.167, 0, 0.25) | 0.6812 | 0.7385 | 0.7397 | 1.9372 |
| (0, 0.167, 0.5) | 0.6804 | 0.7285 | 0.7306 | 1.9280 |
| (0.333, −0.167, −0.25) | 0.6839 | 0.7349 | 0.7395 | 1.9541 |
| (0.333, 0, 0.25) | 0.6878 | 0.7386 | 0.7393 | 1.9522 |
| (0.333, −0.167, 0) | 0.6867 | 0.7350 | 0.7393 | 1.9556 |
| (0.333, −0.167, 0.5) | 0.6812 | 0.7344 | 0.7393 | 1.9527 |
| (0.333, 0, 0.5) | 0.6884 | 0.7385 | 0.7391 | 1.9527 |
| (0.333, −0.167, 0.25) | 0.6839 | 0.7345 | 0.7391 | 1.9542 |
| (0.167, −0.167, 0) | 0.6780 | 0.7303 | 0.7368 | 1.9354 |
| (0.167, −0.167, −0.25) | 0.6746 | 0.7306 | 0.7365 | 1.9348 |
| (0.167, −0.167, 0.25) | 0.6831 | 0.7296 | 0.7357 | 1.9377 |
| (0.167, −0.167, 0.5) | 0.6797 | 0.7300 | 0.7354 | 1.9371 |
| (0.167, 0.167, −0.25) | 0.6788 | 0.7308 | 0.7345 | 1.9341 |
| (0.167, 0.5, 0) | 0.6737 | 0.7113 | 0.7116 | 1.9332 |
| (0.167, 0.167, 0) | 0.6799 | 0.7301 | 0.7343 | 1.9348 |
| (0.167, 0.333, 0) | 0.6797 | 0.7169 | 0.7189 | 1.9334 |
| (0.167, 0.333, −0.25) | 0.6803 | 0.7178 | 0.7214 | 1.9338 |
| (0.167, 0.333, 0.25) | 0.6783 | 0.7168 | 0.7188 | 1.9339 |
| (0.167, 0.5, −0.25) | 0.6750 | 0.7117 | 0.7117 | 1.9339 |
| (0.167, 0.333, 0.5) | 0.6790 | 0.7178 | 0.7213 | 1.9343 |
| (0.167, 0.167, 0.5) | 0.6783 | 0.7297 | 0.7317 | 1.9344 |
| (0.167, −0.333, 0) | 0.6743 | 0.7182 | 0.7187 | 1.9344 |
| (0.167, −0.333, −0.25) | 0.6766 | 0.7173 | 0.7179 | 1.9346 |
| (0.167, 0.5, 0.25) | 0.6747 | 0.7118 | 0.7137 | 1.9347 |
| (0.167, 0.167, 0.25) | 0.6794 | 0.7290 | 0.7314 | 1.9352 |
| (0.333, 0.167, −0.25) | 0.6965 | 0.7283 | 0.7324 | 1.9522 |
| (0.167, 0.5, 0.5) | 0.6759 | 0.7122 | 0.7139 | 1.9354 |
| (0.5, 0.167, −0.25) | 0.7043 | 0.7285 | 0.7321 | 1.9603 |
| (0.5, 0.167, 0) | 0.7050 | 0.7280 | 0.7320 | 1.9614 |
| (0.5, 0, 0) | 0.7146 | 0.7292 | 0.7319 | 1.9601 |
| (0.333, 0.167, 0) | 0.6943 | 0.7284 | 0.7317 | 1.9510 |
| (0.5, 0.167, 0.5) | 0.7039 | 0.7292 | 0.7314 | 1.9625 |
| (0.5, 0.167, 0.25) | 0.7046 | 0.7286 | 0.7312 | 1.9636 |
| (0.5, 0, 0.25) | 0.7152 | 0.7289 | 0.7311 | 1.9615 |
| (0.167, −0.333, 0.25) | 0.6772 | 0.7183 | 0.7188 | 1.9366 |
| (0.167, −0.333, 0.5) | 0.6796 | 0.7173 | 0.7181 | 1.9368 |
| (0.333, 0.167, 0.5) | 0.6970 | 0.7271 | 0.7304 | 1.9531 |
| (0.5, 0, 0.5) | 0.7157 | 0.7287 | 0.7303 | 1.9629 |
| (0.333, 0.167, 0.25) | 0.6948 | 0.7272 | 0.7297 | 1.9519 |
| (0.5, 0.333, −0.25) | 0.6943 | 0.7158 | 0.7235 | 1.9613 |
| (0.333, −0.333, 0.5) | 0.6830 | 0.7186 | 0.7231 | 1.9531 |
| (0.333, −0.333, −0.25) | 0.6830 | 0.7187 | 0.7231 | 1.9530 |
| (0.5, 0.333, 0.5) | 0.6946 | 0.7159 | 0.7231 | 1.9616 |
| (0.5, 0.333, 0) | 0.6951 | 0.7162 | 0.7228 | 1.9644 |
| (0.333, −0.333, 0) | 0.6859 | 0.7189 | 0.7226 | 1.9559 |
| (0.333, −0.333, 0.25) | 0.6858 | 0.7189 | 0.7226 | 1.9561 |
| (0.5, 0.333, 0.25) | 0.6954 | 0.7165 | 0.7224 | 1.9647 |
| (0.333, 0.333, −0.25) | 0.6885 | 0.7182 | 0.7195 | 1.9509 |
| (0.333, 0.333, 0.5) | 0.6908 | 0.7170 | 0.7188 | 1.9535 |
| (0.333, 0.333, 0) | 0.6885 | 0.7182 | 0.7183 | 1.9511 |
| (0.333, 0.333, 0.25) | 0.6908 | 0.7170 | 0.7175 | 1.9536 |
| (0.333, 0.5, −0.25) | 0.6838 | 0.7098 | 0.7110 | 1.9513 |
| (0.333, 0.5, 0.5) | 0.6844 | 0.7100 | 0.7102 | 1.9535 |
| (0.333, 0.5, 0) | 0.6859 | 0.7095 | 0.7104 | 1.9536 |
| (0.333, 0.5, 0.25) | 0.6864 | 0.7095 | 0.7100 | 1.9558 |
| (0.5, 0.5, 0.5) | 0.6995 | 0.7032 | 0.7092 | 1.9612 |
| (0.5, 0.5, 0.25) | 0.6989 | 0.7054 | 0.7088 | 1.9636 |
| (0.5, 0.5, 0) | 0.6980 | 0.7078 | 0.7083 | 1.9660 |

BoltzTraP2 returned 0.7429 eV for the valence band's top and 1.9248 eV for the conduction band's bottom. Their difference is a gap of 1.182 eV, against 1.176 eV in the run that relaxed the cell, which had rVV10 and other settings. The gap is left as it is, with no hybrid's correction.

A series can swing between its points, so 36 further k-points beside the edges were calculated and kept out of the fit:

| k | V1 calculated | V1 fitted | C1 calculated | C1 fitted |
| --- | --- | --- | --- | --- |
| (0.005, −0.017, −0.011) | 0.7423 | 0.7423 | 1.9248 | 1.9248 |
| (−0.026, 0.017, 0.028) | 0.7424 | 0.7423 | 1.9251 | 1.9251 |
| (−0.016, 0.048, −0.071) | 0.7415 | 0.7414 | 1.9251 | 1.9251 |
| (−0.068, 0.127, 0.057) | 0.7375 | 0.7374 | 1.9268 | 1.9268 |
| (0.005, −0.017, 0.239) | 0.7411 | 0.7411 | 1.9268 | 1.9268 |
| (−0.026, 0.017, 0.278) | 0.7410 | 0.7409 | 1.9273 | 1.9273 |
| (−0.016, 0.048, 0.179) | 0.7408 | 0.7407 | 1.9262 | 1.9262 |
| (−0.068, 0.127, 0.307) | 0.7362 | 0.7361 | 1.9290 | 1.9290 |
| (0.005, 0.15, −0.011) | 0.7333 | 0.7333 | 1.9251 | 1.9251 |
| (−0.026, 0.184, 0.028) | 0.7304 | 0.7304 | 1.9255 | 1.9255 |
| (−0.016, 0.215, −0.071) | 0.7285 | 0.7284 | 1.9251 | 1.9251 |
| (−0.068, 0.294, 0.057) | 0.7213 | 0.7212 | 1.9269 | 1.9269 |
| (0.005, 0.317, −0.011) | 0.7198 | 0.7198 | 1.9253 | 1.9253 |
| (−0.026, 0.351, 0.028) | 0.7164 | 0.7165 | 1.9255 | 1.9255 |
| (−0.016, 0.381, −0.071) | 0.7154 | 0.7155 | 1.9251 | 1.9251 |
| (−0.068, 0.46, 0.057) | 0.7110 | 0.7112 | 1.9265 | 1.9265 |
| (0.005, 0.317, −0.261) | 0.7221 | 0.7221 | 1.9252 | 1.9252 |
| (−0.026, 0.351, −0.222) | 0.7196 | 0.7196 | 1.9255 | 1.9255 |
| (−0.016, 0.381, −0.321) | 0.7183 | 0.7182 | 1.9256 | 1.9256 |
| (−0.068, 0.46, −0.193) | 0.7134 | 0.7135 | 1.9267 | 1.9267 |
| (0.005, 0.483, −0.011) | 0.7108 | 0.7109 | 1.9250 | 1.9250 |
| (−0.026, −0.483, 0.028) | 0.7109 | 0.7109 | 1.9252 | 1.9252 |
| (−0.016, −0.452, −0.071) | 0.7112 | 0.7113 | 1.9252 | 1.9252 |
| (−0.068, −0.373, 0.057) | 0.7155 | 0.7155 | 1.9266 | 1.9266 |
| (0.171, −0.017, −0.011) | 0.7418 | 0.7418 | 1.9361 | 1.9361 |
| (0.14, 0.017, 0.028) | 0.7406 | 0.7406 | 1.9331 | 1.9331 |
| (0.15, 0.048, −0.071) | 0.7394 | 0.7395 | 1.9333 | 1.9333 |
| (0.099, 0.127, 0.057) | 0.7355 | 0.7352 | 1.9297 | 1.9297 |
| (0.171, −0.017, −0.261) | 0.7418 | 0.7418 | 1.9348 | 1.9349 |
| (0.14, 0.017, −0.222) | 0.7410 | 0.7409 | 1.9317 | 1.9317 |
| (0.15, 0.048, −0.321) | 0.7390 | 0.7390 | 1.9328 | 1.9328 |
| (0.099, 0.127, −0.193) | 0.7351 | 0.7348 | 1.9282 | 1.9283 |
| (0.338, −0.017, −0.011) | 0.7411 | 0.7410 | 1.9539 | 1.9539 |
| (0.307, 0.017, 0.028) | 0.7413 | 0.7417 | 1.9506 | 1.9505 |
| (0.317, 0.048, −0.071) | 0.7404 | 0.7406 | 1.9514 | 1.9513 |
| (0.265, 0.127, 0.057) | 0.7364 | 0.7369 | 1.9450 | 1.9449 |

Over all the bands, weighted by how near each level is to its edge, the root mean square miss is 0.9 meV. The series doesn't overshoot the calculated edges.

### Valleys and band edges

A valley is a minimum of a band's distance from the gap. Minima with a barrier of under 15 meV between them count as one valley, which is placed at a point of symmetry if it holds one, and its depth is that of its lowest point. These lie within 0.3 eV of their edge. Copies are those that symmetry makes, less any that are joined in that way, and more copies or bands hold more carriers at the same energy. Each band here holds one electron to a cell, since the two spins are counted apart.

| Carriers | k | Depth (eV) | Copies | Bands |
| --- | --- | --- | --- | --- |
| holes | (0, 0, 0) | 0.000 | 1 | 2 |
| holes | (0.5, 0, 0.5) | 0.027 | 1 | 1 |
| holes | (0.5, 0, 0.5) | 0.049 | 1 | 1 |
| holes | (0.5, 0.5, 0) | 0.081 | 1 | 1 |
| holes | (0.5, 0.5, 0.5) | 0.099 | 1 | 3 |
| holes | (0.5, 0.5, 0) | 0.142 | 1 | 1 |
| electrons | (0, 0, 0) | 0.000 | 1 | 1 |

The highest valence band is 0.03 eV wide among the calculated points, and the lowest conduction band 0.04 eV.

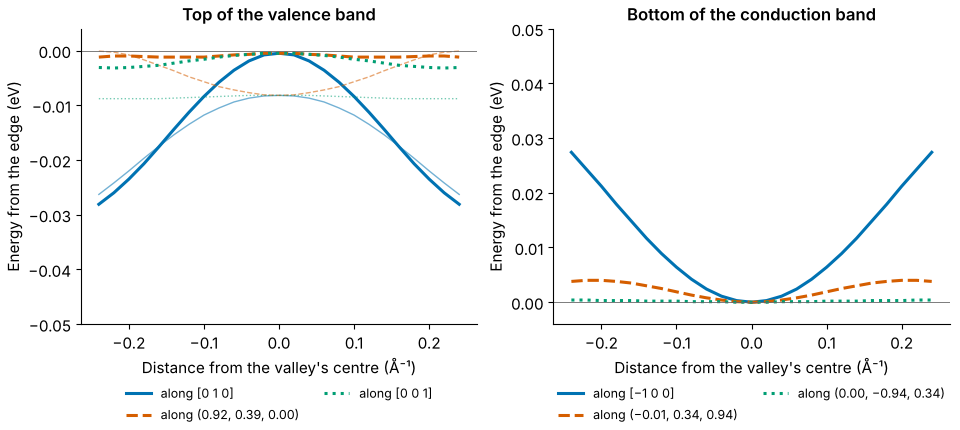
The interpolated bands of Hg3Bi5Cl28 (S81) near each edge, in r²SCAN, along the three principal axes of that side's conductivity. Thick lines are the band at the edge, and thin ones any of the next three that come into view. The two panels have their own scales.

The band at the holes' edge, in eV from that edge, through k = (0, 0, 0):

| Distance (Å⁻¹) | Along [0 1 0] | Along (0.92, 0.39, 0.00) | Along [0 0 1] |
| --- | --- | --- | --- |
| −0.24 | −0.0281 | −0.0012 | −0.0031 |
| −0.22 | −0.0260 | −0.0010 | −0.0032 |
| −0.20 | −0.0235 | −0.0010 | −0.0031 |
| −0.18 | −0.0207 | −0.0011 | −0.0029 |
| −0.16 | −0.0176 | −0.0012 | −0.0027 |
| −0.14 | −0.0144 | −0.0012 | −0.0023 |
| −0.12 | −0.0113 | −0.0012 | −0.0019 |
| −0.10 | −0.0084 | −0.0012 | −0.0016 |
| −0.08 | −0.0058 | −0.0010 | −0.0012 |
| −0.06 | −0.0036 | −0.0008 | −0.0009 |
| −0.04 | −0.0019 | −0.0007 | −0.0007 |
| −0.02 | −0.0008 | −0.0005 | −0.0005 |
| 0.00 | −0.0005 | −0.0005 | −0.0005 |
| 0.02 | −0.0008 | −0.0005 | −0.0005 |
| 0.04 | −0.0019 | −0.0007 | −0.0007 |
| 0.06 | −0.0036 | −0.0008 | −0.0009 |
| 0.08 | −0.0058 | −0.0010 | −0.0012 |
| 0.10 | −0.0084 | −0.0012 | −0.0016 |
| 0.12 | −0.0113 | −0.0012 | −0.0019 |
| 0.14 | −0.0144 | −0.0012 | −0.0023 |
| 0.16 | −0.0176 | −0.0012 | −0.0027 |
| 0.18 | −0.0207 | −0.0011 | −0.0029 |
| 0.20 | −0.0235 | −0.0010 | −0.0031 |
| 0.22 | −0.0260 | −0.0010 | −0.0032 |
| 0.24 | −0.0281 | −0.0012 | −0.0031 |

Its rise is its mean move away from the gap at ±0.04 Å⁻¹, and a parabola has m/mₑ = 3.81 eV Å² × k² over that rise. These masses are the fitted series' at this one point, and the next section's average over all the warm carriers.

| Along | Rise (meV) | Mass (mₑ) |
| --- | --- | --- |
| [0 1 0] | 1.40 | 4.4 |
| (0.92, 0.39, 0.00) | 0.20 | flat |
| [0 0 1] | 0.20 | flat |

The band at the electrons' edge, in eV from that edge, through k = (0, 0, 0):

| Distance (Å⁻¹) | Along [−1 0 0] | Along (−0.01, 0.34, 0.94) | Along (0.00, −0.94, 0.34) |
| --- | --- | --- | --- |
| −0.24 | 0.0274 | 0.0038 | 0.0004 |
| −0.22 | 0.0243 | 0.0040 | 0.0004 |
| −0.20 | 0.0212 | 0.0040 | 0.0003 |
| −0.18 | 0.0179 | 0.0038 | 0.0003 |
| −0.16 | 0.0148 | 0.0035 | 0.0003 |
| −0.14 | 0.0117 | 0.0030 | 0.0002 |
| −0.12 | 0.0089 | 0.0025 | 0.0002 |
| −0.10 | 0.0064 | 0.0019 | 0.0002 |
| −0.08 | 0.0042 | 0.0013 | 0.0001 |
| −0.06 | 0.0024 | 0.0008 | 0.0001 |
| −0.04 | 0.0011 | 0.0004 | 0.0001 |
| −0.02 | 0.0003 | 0.0001 | 0.0000 |
| 0.00 | 0.0000 | 0.0000 | 0.0000 |
| 0.02 | 0.0003 | 0.0001 | 0.0000 |
| 0.04 | 0.0011 | 0.0004 | 0.0001 |
| 0.06 | 0.0024 | 0.0008 | 0.0001 |
| 0.08 | 0.0042 | 0.0013 | 0.0001 |
| 0.10 | 0.0064 | 0.0019 | 0.0002 |
| 0.12 | 0.0089 | 0.0025 | 0.0002 |
| 0.14 | 0.0117 | 0.0030 | 0.0002 |
| 0.16 | 0.0148 | 0.0035 | 0.0003 |
| 0.18 | 0.0179 | 0.0038 | 0.0003 |
| 0.20 | 0.0212 | 0.0040 | 0.0003 |
| 0.22 | 0.0243 | 0.0040 | 0.0004 |
| 0.24 | 0.0274 | 0.0038 | 0.0004 |

Its rises and masses are found in the same way. A rise that is smaller than the fit's miss gives only a rough mass.

| Along | Rise (meV) | Mass (mₑ) |
| --- | --- | --- |
| [−1 0 0] | 1.10 | 5.5 |
| (−0.01, 0.34, 0.94) | 0.40 | 15 |
| (0.00, −0.94, 0.34) | 0.10 | flat |

### Effective masses

The mass that counts for conduction averages over every valley and band that the carriers occupy. With one time τ between collisions, σ = ne²τ/m, so the calculated σ/τ and n give the tensor 1/m without any knowledge of τ.

For holes at 300 K, BoltzTraP2 returned these densities and conductivities, with σ/τ in 10¹⁶ S/(m s):

| Fermi level into the band (eV) | Holes per cm³ | xx | xy | xz | yy | yz | zz |
| --- | --- | --- | --- | --- | --- | --- | --- |
| −0.300 | 1.18×10¹⁶ | 0.0007 | −0.0003 | 0.0000 | 0.0013 | 0.0000 | 0.0000 |
| −0.280 | 2.57×10¹⁶ | 0.0014 | −0.0007 | 0.0000 | 0.0028 | 0.0000 | 0.0000 |
| −0.260 | 5.56×10¹⁶ | 0.0031 | −0.0015 | 0.0000 | 0.0060 | 0.0001 | 0.0001 |
| −0.240 | 1.21×10¹⁷ | 0.0068 | −0.0032 | 0.0000 | 0.0130 | 0.0001 | 0.0002 |
| −0.220 | 2.61×10¹⁷ | 0.0147 | −0.0069 | −0.0001 | 0.0281 | 0.0003 | 0.0005 |
| −0.200 | 5.67×10¹⁷ | 0.0319 | −0.0151 | −0.0001 | 0.0609 | 0.0006 | 0.0010 |
| −0.180 | 1.23×10¹⁸ | 0.0691 | −0.0326 | −0.0003 | 0.1320 | 0.0012 | 0.0021 |
| −0.160 | 2.66×10¹⁸ | 0.1497 | −0.0706 | −0.0007 | 0.2859 | 0.0026 | 0.0046 |
| −0.140 | 5.76×10¹⁸ | 0.3240 | −0.1526 | −0.0015 | 0.6182 | 0.0057 | 0.0099 |
| −0.120 | 1.24×10¹⁹ | 0.7001 | −0.3287 | −0.0032 | 1.3333 | 0.0122 | 0.0214 |
| −0.100 | 2.68×10¹⁹ | 1.5066 | −0.7031 | −0.0069 | 2.8589 | 0.0263 | 0.0460 |
| −0.080 | 5.74×10¹⁹ | 3.2159 | −1.4808 | −0.0147 | 6.0550 | 0.0557 | 0.0975 |

Between those rows, the 1.0×10¹⁷ holes per cm³ of a net doping of 10¹⁷ have this σ/τ, in the same unit:

```
    0.005630    -0.002657    -0.000026
   -0.002657     0.010755     0.000099
   -0.000026     0.000099     0.000173
```

Dividing by ne²/mₑ = 0.2818, also in that unit, gives 1/m in 1/mₑ:

```
    0.01998    -0.00943    -0.00009
   -0.00943     0.03817     0.00035
   -0.00009     0.00035     0.00061
```

Its principal masses are 24 along [0 1 0], over 30 along (0.92, 0.39, 0.00) and over 30 along [0 0 1]. The conductivity mass of grains side by side is their harmonic mean, 51.1 mₑ, which says only that the band is flat and its carriers are localised. The Fermi level lies 0.245 eV from the edge, inside the gap, where one parabolic band of free electrons would hold 1.93×10¹⁵ per cm³. The density-of-states mass is therefore (1.00×10¹⁷/1.93×10¹⁵)^(2/3) = 13.9 mₑ.

With four different tenths of the k-points left out of the fit, though never the two at the edges, the conductivity mass is 51.44, 51.59, 51.09 and 51.66. Its largest change, 0.60 mₑ, is taken as the error from the sampling.

For electrons at 300 K, BoltzTraP2 returned these densities and conductivities, with σ/τ in 10¹⁶ S/(m s):

| Fermi level into the band (eV) | Electrons per cm³ | xx | xy | xz | yy | yz | zz |
| --- | --- | --- | --- | --- | --- | --- | --- |
| −0.272 | 1.45×10¹⁶ | 0.0020 | 0.0000 | 0.0000 | 0.0000 | 0.0000 | 0.0000 |
| −0.252 | 3.13×10¹⁶ | 0.0044 | 0.0000 | 0.0000 | 0.0000 | 0.0000 | 0.0001 |
| −0.232 | 6.79×10¹⁶ | 0.0096 | 0.0001 | 0.0000 | 0.0001 | 0.0000 | 0.0002 |
| −0.212 | 1.47×10¹⁷ | 0.0207 | 0.0001 | 0.0001 | 0.0002 | 0.0001 | 0.0004 |
| −0.192 | 3.19×10¹⁷ | 0.0449 | 0.0003 | 0.0002 | 0.0004 | 0.0002 | 0.0009 |
| −0.172 | 6.91×10¹⁷ | 0.0973 | 0.0006 | 0.0004 | 0.0008 | 0.0005 | 0.0020 |
| −0.152 | 1.50×10¹⁸ | 0.2106 | 0.0013 | 0.0008 | 0.0017 | 0.0011 | 0.0043 |
| −0.132 | 3.24×10¹⁸ | 0.4548 | 0.0028 | 0.0017 | 0.0037 | 0.0023 | 0.0092 |
| −0.112 | 6.99×10¹⁸ | 0.9780 | 0.0061 | 0.0036 | 0.0080 | 0.0049 | 0.0198 |
| −0.092 | 1.50×10¹⁹ | 2.0843 | 0.0130 | 0.0076 | 0.0170 | 0.0105 | 0.0422 |
| −0.072 | 3.18×10¹⁹ | 4.3575 | 0.0272 | 0.0158 | 0.0356 | 0.0221 | 0.0881 |
| −0.052 | 6.61×10¹⁹ | 8.7576 | 0.0550 | 0.0314 | 0.0717 | 0.0451 | 0.1768 |

Between those rows, the 1.0×10¹⁷ electrons per cm³ of a net doping of 10¹⁷ have this σ/τ, in the same unit:

```
    0.014080     0.000088     0.000051
    0.000088     0.000115     0.000070
    0.000051     0.000070     0.000285
```

Dividing by ne²/mₑ = 0.2818, also in that unit, gives 1/m in 1/mₑ:

```
    0.04997     0.00031     0.00018
    0.00031     0.00041     0.00025
    0.00018     0.00025     0.00101
```

Its principal masses are 20 along [1 0 0], over 30 along (−0.01, 0.34, 0.94) and over 30 along (0.00, 0.94, −0.34). The conductivity mass of grains side by side is their harmonic mean, 58.4 mₑ, which says only that the band is flat and its carriers are localised. The Fermi level lies 0.222 eV from the edge, inside the gap, where one parabolic band of free electrons would hold 4.69×10¹⁵ per cm³. The density-of-states mass is therefore (1.00×10¹⁷/4.69×10¹⁵)^(2/3) = 7.69 mₑ.

With four different tenths of the k-points left out of the fit, though never the two at the edges, the conductivity mass is 58.49, 58.45, 58.37 and 58.53. Its largest change, 0.15 mₑ, is taken as the error from the sampling. BoltzTraP2's four fits and sums, for both carriers, took 22 s on 4 CPUs (AMD EPYC).

Hotter carriers reach further from the edge, where a band is no longer a parabola and other valleys begin:

| Carriers | T (K) | Lightest | Middle | Heaviest | Conductivity mass | Density-of-states mass |
| --- | --- | --- | --- | --- | --- | --- |
| holes | 300 | 23.7 | over 30 | over 30 | over 30 | 13.9 |
| holes | 600 | over 30 | over 30 | over 30 | over 30 | 10.5 |
| holes | 900 | over 30 | over 30 | over 30 | over 30 | 8.73 |
| electrons | 300 | 20.0 | over 30 | over 30 | over 30 | 7.69 |
| electrons | 600 | over 30 | over 30 | over 30 | over 30 | 4.65 |
| electrons | 900 | over 30 | over 30 | over 30 | over 30 | 3.33 |

### The undoped crystal

A band holds carriers as N = 2(m kT/2πħ²)^(3/2) levels at its edge would, with m the density-of-states mass above. Heat then excites nᵢ = √(N_c N_v) exp(−E_g/2kT) of each kind. The gap is 1.182 eV, as these bands have it, with no hybrid's correction, which may make nᵢ too high, and is kept at its value for atoms at rest.

| T (K) | N_c (per cm³) | N_v (per cm³) | E_g/2kT | nᵢ (per cm³) | Fermi level above the valence top (eV) |
| --- | --- | --- | --- | --- | --- |
| 300 | 5.35×10²⁰ | 1.30×10²¹ | 22.86 | 9.84×10¹⁰ | 0.602 |
| 600 | 7.12×10²⁰ | 2.41×10²¹ | 11.43 | 1.42×10¹⁶ | 0.622 |
| 900 | 7.93×10²⁰ | 3.37×10²¹ | 7.62 | 8.01×10¹⁷ | 0.647 |

### Limits

A mass's error bar is its largest change when a tenth of the k-points is left out of the fit. That covers the sampling alone, and not the functional or the model. Any open shell's filling is the one in which the run settled, and wasn't compared with others. No Boltzmann mobility is given. Moments that heat has disordered would scatter the carriers and change their bands, which this calculation leaves out. Whether the crystal can be doped is a question for its defects.

## Thermoelectric transport in Hg3Bi5Cl28 (S81)

The bands are VASP's, in r²SCAN, with a Hubbard U where the polymorph has one.

The values are those of state S81, which stands for the polymorph. The bands, and any rates of scattering, are those of the calculation of the carriers.

### From the bands alone

The Seebeck coefficient S is the mean entropy that a carrier takes with it, over its charge. It depends on how the time between collisions changes with energy, and not on its size, so with few carriers, all of one kind, the bands nearly settle it. Rigid bands are filled to each doping. Two simple models show how much it hangs on the scattering: one time for all carriers, and a rate in proportion to the density of states, as sound waves give. σ/τ is the conductivity for each second of that one time. A mean S is tr(σS)/tr σ, in which each direction counts by its conductivity, so off-diagonal terms can put it outside the three entries shown. The second model's rate can turn the sign of S, which is that model's doing and no prediction. Where heat excites about as many carriers as the doping gives, electrons and holes cancel in S, which then hangs on the gap and on the ratio of their times.

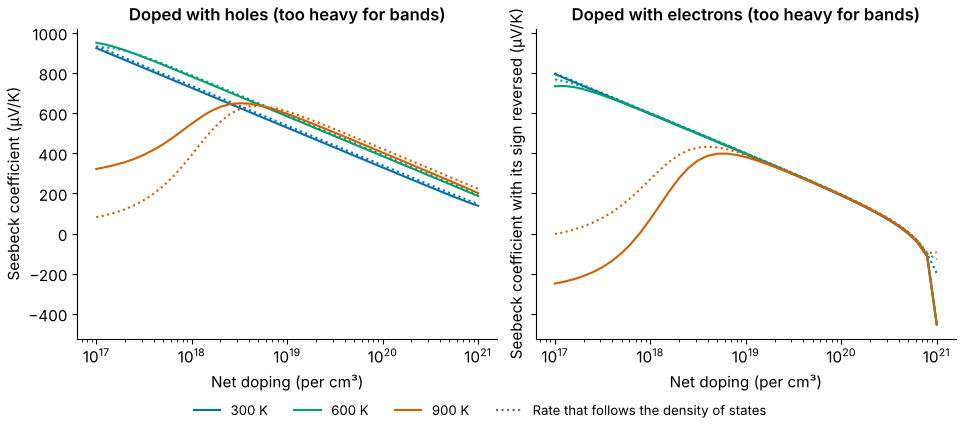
The Seebeck coefficient of Hg3Bi5Cl28 (S81) from its bands alone, for grains side by side. Solid lines give every carrier the same time between collisions, and dotted ones a rate of scattering in proportion to the density of states. Where the carriers are too heavy for bands, the values are only formal.

With holes, which are too heavy for band transport, so that these are formal values, BoltzTraP2's sums give the following, with S in μV/K:

| T (K) | Net doping per cm³ | Fermi level into the band (eV) | S xx | S yy | S zz | Mean S | Mean S in the second model | σ/τ (S/(m s)) |
| --- | --- | --- | --- | --- | --- | --- | --- | --- |
| 300 | 10¹⁷ | −0.245 | +984 | +909 | +911 | +924 | +935 | 5.52×10¹³ |
| 300 | 3×10¹⁷ | −0.216 | +890 | +815 | +816 | +829 | +840 | 1.66×10¹⁴ |
| 300 | 10¹⁸ | −0.185 | +786 | +711 | +712 | +726 | +736 | 5.52×10¹⁴ |
| 300 | 3×10¹⁸ | −0.157 | +691 | +616 | +618 | +631 | +641 | 1.65×10¹⁵ |
| 300 | 10¹⁹ | −0.126 | +587 | +512 | +514 | +527 | +538 | 5.50×10¹⁵ |
| 300 | 3×10¹⁹ | −0.097 | +493 | +418 | +419 | +433 | +443 | 1.64×10¹⁶ |
| 300 | 10²⁰ | −0.065 | +390 | +313 | +316 | +329 | +340 | 5.38×10¹⁶ |
| 300 | 3×10²⁰ | −0.035 | +296 | +218 | +221 | +235 | +246 | 1.53×10¹⁷ |
| 300 | 10²¹ | +0.005 | +192 | +113 | +118 | +138 | +147 | 4.29×10¹⁷ |
| 600 | 10¹⁷ | −0.521 | +952 | +955 | +886 | +951 | +926 | 3.79×10¹³ |
| 600 | 3×10¹⁷ | −0.465 | +912 | +862 | +850 | +883 | +885 | 1.10×10¹⁴ |
| 600 | 10¹⁸ | −0.403 | +814 | +758 | +753 | +782 | +788 | 3.67×10¹⁴ |
| 600 | 3×10¹⁸ | −0.346 | +720 | +664 | +659 | +688 | +694 | 1.10×10¹⁵ |
| 600 | 10¹⁹ | −0.283 | +617 | +560 | +555 | +584 | +590 | 3.66×10¹⁵ |
| 600 | 3×10¹⁹ | −0.226 | +522 | +465 | +460 | +489 | +496 | 1.10×10¹⁶ |
| 600 | 10²⁰ | −0.163 | +418 | +361 | +356 | +385 | +392 | 3.63×10¹⁶ |
| 600 | 3×10²⁰ | −0.104 | +322 | +266 | +261 | +291 | +297 | 1.06×10¹⁷ |
| 600 | 10²¹ | −0.033 | +214 | +160 | +153 | +187 | +193 | 3.30×10¹⁷ |
| 900 | 10¹⁷ | −0.642 | +120 | +779 | −26 | +322 | +82 | 3.75×10¹⁴ |
| 900 | 3×10¹⁷ | −0.633 | +198 | +771 | +50 | +388 | +160 | 3.92×10¹⁴ |
| 900 | 10¹⁸ | −0.601 | +423 | +741 | +292 | +548 | +392 | 4.93×10¹⁴ |
| 900 | 3×10¹⁸ | −0.540 | +629 | +675 | +560 | +649 | +616 | 9.58×10¹⁴ |
| 900 | 10¹⁹ | −0.451 | +614 | +577 | +576 | +596 | +609 | 2.91×10¹⁵ |
| 900 | 3×10¹⁹ | −0.366 | +529 | +483 | +494 | +507 | +524 | 8.64×10¹⁵ |
| 900 | 10²⁰ | −0.271 | +426 | +379 | +392 | +403 | +422 | 2.86×10¹⁶ |
| 900 | 3×10²⁰ | −0.184 | +330 | +283 | +297 | +308 | +327 | 8.45×10¹⁶ |
| 900 | 10²¹ | −0.081 | +222 | +176 | +194 | +202 | +223 | 2.66×10¹⁷ |

With four different tenths of the k-points left out of the fit, the mean S at 300 K and 10¹⁹ holes per cm³ is +526.8, +526.7, +526.2 and +526.9.

With electrons, which are too heavy for band transport, so that these are formal values, BoltzTraP2's sums give the following, with S in μV/K:

| T (K) | Net doping per cm³ | Fermi level into the band (eV) | S xx | S yy | S zz | Mean S | Mean S in the second model | σ/τ (S/(m s)) |
| --- | --- | --- | --- | --- | --- | --- | --- | --- |
| 300 | 10¹⁷ | −0.222 | −795 | −796 | −792 | −795 | −799 | 4.83×10¹³ |
| 300 | 3×10¹⁷ | −0.194 | −700 | −701 | −697 | −700 | −704 | 1.45×10¹⁴ |
| 300 | 10¹⁸ | −0.162 | −596 | −597 | −594 | −596 | −600 | 4.82×10¹⁴ |
| 300 | 3×10¹⁸ | −0.134 | −501 | −502 | −499 | −501 | −506 | 1.44×10¹⁵ |
| 300 | 10¹⁹ | −0.103 | −397 | −398 | −395 | −397 | −401 | 4.78×10¹⁵ |
| 300 | 3×10¹⁹ | −0.074 | −300 | −302 | −298 | −301 | −305 | 1.41×10¹⁶ |
| 300 | 10²⁰ | −0.040 | −190 | −193 | −190 | −190 | −195 | 4.39×10¹⁶ |
| 300 | 3×10²⁰ | −0.004 | −74 | −79 | −77 | −74 | −80 | 1.04×10¹⁷ |
| 300 | 10²¹ | +0.159 | +453 | +439 | +437 | +452 | +198 | 2.56×10¹⁵ |
| 600 | 10¹⁷ | −0.458 | −763 | +655 | −772 | −734 | −768 | 2.66×10¹³ |
| 600 | 3×10¹⁷ | −0.402 | −696 | −274 | −699 | −693 | −700 | 7.64×10¹³ |
| 600 | 10¹⁸ | −0.340 | −596 | −550 | −597 | −595 | −599 | 2.53×10¹⁴ |
| 600 | 3×10¹⁸ | −0.283 | −501 | −498 | −502 | −501 | −505 | 7.58×10¹⁴ |
| 600 | 10¹⁹ | −0.220 | −397 | −399 | −398 | −397 | −400 | 2.51×10¹⁵ |
| 600 | 3×10¹⁹ | −0.162 | −300 | −303 | −302 | −300 | −304 | 7.38×10¹⁵ |
| 600 | 10²⁰ | −0.096 | −190 | −193 | −192 | −190 | −194 | 2.29×10¹⁶ |
| 600 | 3×10²⁰ | −0.025 | −74 | −77 | −77 | −74 | −79 | 5.38×10¹⁶ |
| 600 | 10²¹ | +0.293 | +453 | +448 | +447 | +453 | +127 | 1.32×10¹⁵ |
| 900 | 10¹⁷ | −0.530 | +41 | +787 | −99 | +250 | +3 | 3.63×10¹⁴ |
| 900 | 3×10¹⁷ | −0.520 | −36 | +794 | −167 | +173 | −72 | 3.57×10¹⁴ |
| 900 | 10¹⁸ | −0.489 | −244 | +808 | −333 | −72 | −271 | 3.75×10¹⁴ |
| 900 | 3×10¹⁸ | −0.427 | −416 | +749 | −444 | −357 | −427 | 6.03×10¹⁴ |
| 900 | 10¹⁹ | −0.338 | −388 | +212 | −393 | −381 | −392 | 1.72×10¹⁵ |
| 900 | 3×10¹⁹ | −0.252 | −299 | −192 | −301 | −299 | −303 | 4.98×10¹⁵ |
| 900 | 10²⁰ | −0.152 | −190 | −181 | −192 | −190 | −194 | 1.54×10¹⁶ |
| 900 | 3×10²⁰ | −0.047 | −74 | −75 | −76 | −74 | −79 | 3.61×10¹⁶ |
| 900 | 10²¹ | +0.428 | +453 | +450 | +450 | +453 | +93 | 8.90×10¹⁴ |

With four different tenths of the k-points left out of the fit, the mean S at 300 K and 10¹⁹ electrons per cm³ is −396.9, −396.9, −396.9 and −397.0.

### Limits

The error bar on a Seebeck coefficient from the bands alone is its largest change when a tenth of the k-points is left out of the fit. That covers the sampling alone, and not the functional or the model. No Hubbard term is added. No atom of the relaxed cell has over 0.4 μB. This run started from those small moments, and the cell ended with 1.0 μB. That state is kept at every temperature. That parts the two spins' edges by 1 meV for holes and over 1.2 eV for electrons. Once heat disorders the moments both spins would count alike, which can double a band's effective density of states and add up to (k/e) ln 2 to the size of its Seebeck coefficient. Any open shell's filling is the one in which the run settled, and wasn't compared with others. No power factor is given. Moments that heat has disordered would scatter the carriers and change their bands, which this calculation leaves out. The holes are so heavy that they may hop, and the Seebeck coefficient of a band then doesn't apply. The electrons are so heavy that they may hop, and the Seebeck coefficient of a band then doesn't apply. The bands are taken as rigid, and as they are at 0 K. Whether the crystal can be doped so far, or survives these temperatures, isn't decided here.
